# Simulated properties of Hg3Bi5Cl28, polymorph F1

The nominal charges in Hg3Bi5Cl28 are Hg +1, Bi +5 and Cl -1. A structure search gave the polymorphs and their orderings their names. “The learned potential” is the interatomic potential of that search. Our DFT code, like VASP, is a plane-wave DFT code. r²SCAN+EpsX is a hybrid whose share of exact exchange is set by the crystal's calculated ε∞. These logs supplement a report on the compound, whose other calculations supply the inputs that aren't derived here.

F1-1, one ordering of polymorph F1, as relaxed in r²SCAN+rVV10 with no U, in fractional coordinates:
P1; a 7.995, b 9.539, c 14.633, α 75.5, β 84.8, γ 67.3
Hg 0.232 0.178 0.588
Hg 0.205 0.645 0.630
Hg 0.730 0.180 0.611
Bi 0.824 0.493 0.259
Bi 0.862 0.521 0.806
Bi 0.325 0.980 0.284
Bi 0.320 0.496 0.263
Bi 0.819 0.981 0.294
Cl 0.505 0.618 0.642
Cl 0.190 0.224 0.359
Cl 0.132 0.974 0.653
Cl 0.313 0.058 0.024
Cl 0.992 0.601 0.363
Cl 0.641 0.340 0.780
Cl 0.606 0.781 0.918
Cl 0.187 0.794 0.184
Cl 0.114 0.886 0.417
Cl 0.347 0.374 0.522
Cl 0.889 0.372 0.971
Cl 0.578 0.502 0.136
Cl 0.986 0.161 0.188
Cl 0.410 0.713 0.892
Cl 0.912 0.681 0.596
Cl 0.698 0.214 0.373
Cl 0.600 0.002 0.685
Cl 0.520 0.160 0.186
Cl 0.512 0.603 0.360
Cl 0.120 0.297 0.759
Cl 0.862 0.913 0.990
Cl 0.699 0.790 0.178
Cl 0.573 0.895 0.419
Cl 0.851 0.362 0.532
Cl 0.092 0.639 0.828
Cl 0.103 0.492 0.134
Cl 0.423 0.203 0.944
Cl 0.939 0.035 0.875
Hg has 2 Cl at 2.31–2.35 Å; Bi has 3 to 6 Cl at 2.45–3.10 Å (uncounted ones from 3.01); Cl–Cl contacts of 1.99–2.01 Å.
By those neighbours, no two Hg share an anion; the Bi polyhedra share corners and edges with one another and form isolated groups and chains. All the bonds between cations and anions together form isolated groups and chains.

A calculation below may use another cell or other axes, or relax the structure again.

## Charges and bonding of Hg3Bi5Cl28 in polymorph F1

Values are for ordering F1-1 (P1) alone. It stands for 100% of this polymorph's weight at 300 K, which includes any orderings that have no DFT of their own.

Bader's analysis divides space at the surfaces across which the electron density has no gradient, so that each nucleus has a basin. The basins were found in the density of all electrons, rebuilt from the projector-augmented waves, with the weights of Yu and Trinkle in critic2. The smooth valence density was then added up in them, since a grid can't resolve the cusps at the nuclei.

The cell has 36 atoms, and these vectors in Å, which fix the axes x, y and z and all fractional coordinates: a₁ = (7.9945, 0.0070, 0.0713); a₂ = (3.6785, 8.8013, 0.0765); a₃ = (1.1969, 3.3461, 14.1949). The density is that of r²SCAN+rVV10 in VASP at 600 eV, on a 3×2×2 mesh of k-points, and is tabulated on a grid of 120×144×216 points. No Hubbard U is added. The spins are parallel, as in the relaxation, which need not be the lowest order.

```
       N       E                     dE             d eps       ncg     rms          rms(c)
DAV:   1     0.553989701849E+04    0.55399E+04   -0.16822E+05  7240   0.214E+03
DAV:   2     0.801836170621E+03   -0.47381E+04   -0.45651E+04  6528   0.685E+02
DAV:   3    -0.496229927923E+03   -0.12981E+04   -0.12217E+04 10008   0.374E+02
DAV:   4    -0.716733082158E+03   -0.22050E+03   -0.21304E+03 11480   0.173E+02
DAV:   5    -0.731598485723E+03   -0.14865E+02   -0.14451E+02 11952   0.587E+01
DAV:   6    -0.732109753095E+03   -0.51127E+00   -0.50606E+00 11384   0.997E+00    0.514E+01
DAV:   7    -0.629839180751E+03    0.10227E+03   -0.22752E+01  9656   0.395E+01    0.395E+01
DAV:   8    -0.627126012319E+03    0.27132E+01   -0.17901E+01 11384   0.173E+01    0.205E+01
DAV:   9    -0.628754976329E+03   -0.16290E+01   -0.63556E+00 10392   0.702E+00    0.969E+00
DAV:  10    -0.627428447894E+03    0.13265E+01   -0.21491E+00 10944   0.826E+00    0.305E+00
DAV:  11    -0.627319931828E+03    0.10852E+00   -0.12824E+00 10624   0.304E+00    0.110E+00
DAV:  12    -0.627323316340E+03   -0.33845E-02   -0.80698E-02  9712   0.111E+00    0.845E-01
DAV:  13    -0.627322659282E+03    0.65706E-03   -0.11986E-02 10896   0.385E-01    0.621E-01
DAV:  14    -0.627320847835E+03    0.18114E-02   -0.51824E-03  9552   0.435E-01    0.246E-01
DAV:  15    -0.627320039557E+03    0.80828E-03   -0.50200E-03  9928   0.248E-01    0.137E-01
DAV:  16    -0.627319593609E+03    0.44595E-03   -0.18342E-03 10008   0.141E-01    0.120E-01
DAV:  17    -0.627319406797E+03    0.18681E-03   -0.30167E-04  8304   0.533E-02    0.862E-02
DAV:  18    -0.627318777366E+03    0.62943E-03   -0.39033E-04  8952   0.125E-01    0.484E-02
DAV:  19    -0.627318595403E+03    0.18196E-03   -0.50839E-04  8408   0.763E-02    0.525E-02
DAV:  20    -0.627318520715E+03    0.74688E-04   -0.35543E-04  8408   0.549E-02    0.340E-02
DAV:  21    -0.627318454823E+03    0.65892E-04   -0.49290E-05  6816   0.561E-02    0.287E-02
DAV:  22    -0.627318452876E+03    0.19470E-05   -0.17946E-04  8320   0.381E-02    0.203E-02
DAV:  23    -0.627318454910E+03   -0.20344E-05   -0.41053E-05  5504   0.210E-02
   1 F= -.62731845E+03 E0= -.62731845E+03  d E =-.643274E-35  mag=     1.0000
```

This is critic2's table, with the atoms in order of atomic number. Volumes are in bohr³, each of 0.14818 Å³. The last column has the valence electrons in each basin, and the columns cp, ncp and mult, which label the sites, aren't used. Nor are Pop and Lap, the sums of the whole density and its Laplacian, which the cusps spoil.

```
* Integrated atomic properties
# Integrable properties 1 to 4
# Id   cp   ncp   Name  Z   mult     Volume            Pop             Lap          electrons
  1    1    1      Cl   17  --   1.98933592E+02  1.70356197E+01 -3.76131349E+00  7.29648122E+00
  2    2    2      Cl   17  --   1.78580576E+02  1.73678602E+01  1.20645128E-01  7.60588366E+00
  3    3    3      Cl   17  --   2.04853248E+02  1.80432963E+01  1.49332281E+00  7.45601416E+00
  4    4    4      Cl   17  --   1.90610367E+02  1.68074247E+01 -2.46137530E-01  7.02799724E+00
  5    5    5      Cl   17  --   1.76800549E+02  1.73434172E+01  4.91853036E+00  7.59592257E+00
  6    6    6      Cl   17  --   2.00560568E+02  1.71608163E+01  1.87302041E+00  7.29261786E+00
  7    7    7      Cl   17  --   1.85758809E+02  1.67490427E+01  2.23667534E-02  7.02558111E+00
  8    8    8      Cl   17  --   1.93831328E+02  1.72857635E+01 -2.12875993E-01  7.58917094E+00
  9    9    9      Cl   17  --   1.94630402E+02  1.73402470E+01 -8.91035685E-01  7.58221716E+00
  10   10   10     Cl   17  --   1.84368359E+02  1.72698185E+01  6.59335869E-01  7.46902807E+00
  11   11   11     Cl   17  --   2.23868103E+02  1.70962523E+01 -9.91799614E-01  7.52996937E+00
  12   12   12     Cl   17  --   2.00215857E+02  1.71186172E+01  9.77948141E-01  7.54860422E+00
  13   13   13     Cl   17  --   1.82628388E+02  1.71911594E+01 -8.52380681E-01  7.58576475E+00
  14   14   14     Cl   17  --   2.23549857E+02  1.66763894E+01 -1.99923632E-01  7.00530480E+00
  15   15   15     Cl   17  --   1.98574011E+02  1.70804424E+01  3.50082705E+00  7.44265180E+00
  16   16   16     Cl   17  --   1.88010930E+02  1.71723353E+01  9.31264938E-01  7.59472226E+00
  17   17   17     Cl   17  --   2.29309253E+02  1.78700522E+01 -1.37890264E+00  7.43657526E+00
  18   18   18     Cl   17  --   1.92712444E+02  1.73908308E+01 -1.26974657E+00  7.58504706E+00
  19   19   19     Cl   17  --   1.78622713E+02  1.74616655E+01 -2.21080405E+00  7.59699271E+00
  20   20   20     Cl   17  --   2.09214002E+02  1.75870192E+01 -4.93193477E-01  7.55439418E+00
  21   21   21     Cl   17  --   1.99079878E+02  1.66983528E+01  6.59253906E-01  6.96265165E+00
  22   22   22     Cl   17  --   1.84821137E+02  1.73783429E+01  2.46993056E+00  7.58031342E+00
  23   23   23     Cl   17  --   2.05201273E+02  1.74081618E+01  7.87516773E-01  7.56183364E+00
  24   24   24     Cl   17  --   1.86328556E+02  1.88132732E+01 -4.35405902E+00  7.43535113E+00
  25   25   25     Cl   17  --   2.22564856E+02  1.88740199E+01  3.98414830E-01  7.56357287E+00
  26   26   26     Cl   17  --   2.18411220E+02  1.77121939E+01 -8.27539412E-03  7.55418290E+00
  27   27   27     Cl   17  --   2.13571166E+02  1.75203273E+01 -2.38988449E-01  6.97355473E+00
  28   28   28     Cl   17  --   1.89525242E+02  1.72663900E+01  1.02954302E+00  6.93371630E+00
  29   29   29     Hg   80  --   1.54981936E+02  7.82311052E+01  6.64827329E-01  1.90933010E+01
  30   30   30     Hg   80  --   1.55067464E+02  7.86249151E+01  1.72167251E+00  1.91020898E+01
  31   31   31     Hg   80  --   1.64369843E+02  7.73881081E+01 -2.83738443E-01  1.91232479E+01
  32   32   32     Bi   83  --   1.35790030E+02  1.09446114E+02 -1.50092284E+00  1.52420954E+01
  33   33   33     Bi   83  --   1.51096418E+02  7.88049373E+01 -1.39678741E+00  1.53076119E+01
  34   34   34     Bi   83  --   1.34831785E+02  8.08907328E+01  9.33842583E-01  1.52465145E+01
  35   35   35     Bi   83  --   1.35888793E+02  7.59692448E+01 -9.17997925E-01  1.52498569E+01
  36   36   36     Bi   83  --   1.37468754E+02  7.49170918E+01 -1.95338013E+00  1.52491671E+01
------------------------------------------------------------------------------------------------
  Sum                            6.72463171E+03  1.14099138E+03 -6.51629861E-11  3.41000001E+02
```

critic2 took 11.5 s, reading the grids included, with 16 threads (AMD EPYC).

The basins hold 341.000 of the cell's 341 valence electrons, and fill 996.49 of its 996.49 Å³. An atom's charge is the valence count that the calculation gives it, less the electrons N in its basin. Its radius is that of a sphere of the basin's volume.

The moments are sums of VASP's spin density in soft-edged spheres round the atoms, as large as can be without overlapping (radii Cl 0.90 Å). They miss the spin between the spheres, so they can lie below VASP's projected moments.

| Site | Atoms | Fractional position | Valence | N | Charge (e) | Volume (Å³) | Radius (Å) | Moment in a sphere (μB) |
| --- | --- | --- | --- | --- | --- | --- | --- | --- |
| Hg1 | 1 | 0.232 0.178 0.588 | 20 | 19.093 | +0.907 | 22.97 | 1.76 | 0.00 |
| Hg2 | 1 | 0.205 0.645 0.630 | 20 | 19.102 | +0.898 | 22.98 | 1.76 | +0.01 |
| Hg3 | 1 | 0.730 0.180 0.611 | 20 | 19.123 | +0.877 | 24.36 | 1.80 | 0.00 |
| Bi1 | 1 | 0.824 0.493 0.259 | 17 | 15.242 | +1.758 | 20.12 | 1.69 | 0.00 |
| Bi2 | 1 | 0.862 0.521 0.806 | 17 | 15.308 | +1.692 | 22.39 | 1.75 | 0.00 |
| Bi3 | 1 | 0.325 0.980 0.284 | 17 | 15.246 | +1.754 | 19.98 | 1.68 | 0.00 |
| Bi4 | 1 | 0.320 0.496 0.263 | 17 | 15.250 | +1.750 | 20.14 | 1.69 | 0.00 |
| Bi5 | 1 | 0.819 0.981 0.294 | 17 | 15.249 | +1.751 | 20.37 | 1.69 | 0.00 |
| Cl1 | 1 | 0.505 0.618 0.642 | 7 | 7.296 | -0.296 | 29.48 | 1.92 | +0.18 |
| Cl2 | 1 | 0.190 0.224 0.359 | 7 | 7.606 | -0.606 | 26.46 | 1.85 | 0.00 |
| Cl3 | 1 | 0.132 0.974 0.653 | 7 | 7.456 | -0.456 | 30.36 | 1.94 | 0.00 |
| Cl4 | 1 | 0.313 0.058 0.024 | 7 | 7.028 | -0.028 | 28.25 | 1.89 | 0.00 |
| Cl5 | 1 | 0.992 0.601 0.363 | 7 | 7.596 | -0.596 | 26.20 | 1.84 | 0.00 |
| Cl6 | 1 | 0.641 0.340 0.780 | 7 | 7.293 | -0.293 | 29.72 | 1.92 | +0.34 |
| Cl7 | 1 | 0.606 0.781 0.918 | 7 | 7.026 | -0.026 | 27.53 | 1.87 | 0.00 |
| Cl8 | 1 | 0.187 0.794 0.184 | 7 | 7.589 | -0.589 | 28.72 | 1.90 | 0.00 |
| Cl9 | 1 | 0.114 0.886 0.417 | 7 | 7.582 | -0.582 | 28.84 | 1.90 | 0.00 |
| Cl10 | 1 | 0.347 0.374 0.522 | 7 | 7.469 | -0.469 | 27.32 | 1.87 | 0.00 |
| Cl11 | 1 | 0.889 0.372 0.971 | 7 | 7.530 | -0.530 | 33.17 | 1.99 | 0.00 |
| Cl12 | 1 | 0.578 0.502 0.136 | 7 | 7.549 | -0.549 | 29.67 | 1.92 | 0.00 |
| Cl13 | 1 | 0.986 0.161 0.188 | 7 | 7.586 | -0.586 | 27.06 | 1.86 | 0.00 |
| Cl14 | 1 | 0.410 0.713 0.892 | 7 | 7.005 | -0.005 | 33.13 | 1.99 | 0.00 |
| Cl15 | 1 | 0.912 0.681 0.596 | 7 | 7.443 | -0.443 | 29.43 | 1.92 | 0.00 |
| Cl16 | 1 | 0.698 0.214 0.373 | 7 | 7.595 | -0.595 | 27.86 | 1.88 | 0.00 |
| Cl17 | 1 | 0.600 0.002 0.685 | 7 | 7.437 | -0.437 | 33.98 | 2.01 | 0.00 |
| Cl18 | 1 | 0.520 0.160 0.186 | 7 | 7.585 | -0.585 | 28.56 | 1.90 | 0.00 |
| Cl19 | 1 | 0.512 0.603 0.360 | 7 | 7.597 | -0.597 | 26.47 | 1.85 | 0.00 |
| Cl20 | 1 | 0.120 0.297 0.759 | 7 | 7.554 | -0.554 | 31.00 | 1.95 | 0.00 |
| Cl21 | 1 | 0.862 0.913 0.990 | 7 | 6.963 | +0.037 | 29.50 | 1.92 | +0.03 |
| Cl22 | 1 | 0.699 0.790 0.178 | 7 | 7.580 | -0.580 | 27.39 | 1.87 | 0.00 |
| Cl23 | 1 | 0.573 0.895 0.419 | 7 | 7.562 | -0.562 | 30.41 | 1.94 | 0.00 |
| Cl24 | 1 | 0.851 0.362 0.532 | 7 | 7.435 | -0.435 | 27.61 | 1.87 | 0.00 |
| Cl25 | 1 | 0.092 0.639 0.828 | 7 | 7.564 | -0.564 | 32.98 | 1.99 | 0.00 |
| Cl26 | 1 | 0.103 0.492 0.134 | 7 | 7.554 | -0.554 | 32.37 | 1.98 | 0.00 |
| Cl27 | 1 | 0.423 0.203 0.944 | 7 | 6.974 | +0.026 | 31.65 | 1.96 | +0.01 |
| Cl28 | 1 | 0.939 0.035 0.875 | 7 | 6.934 | +0.066 | 28.08 | 1.89 | +0.08 |

For an error bar the charges were found again in r²SCAN with lighter settings: 500 eV, a 2×1×1 mesh, a grid of 96×120×180 points and no rVV10.

```
* Integrated atomic properties
# Integrable properties 1 to 4
# Id   cp   ncp   Name  Z   mult     Volume            Pop             Lap          electrons
  1    1    1      Cl   17  --   1.98703356E+02  1.66371386E+01  1.60126294E+00  7.29407682E+00
  2    2    2      Cl   17  --   1.78756821E+02  1.72216869E+01  3.49392545E-01  7.60973137E+00
  3    3    3      Cl   17  --   2.04933767E+02  1.68173884E+01  1.31018200E+00  7.45645098E+00
  4    4    4      Cl   17  --   1.90580175E+02  1.82737003E+01 -1.53983191E+00  7.02704519E+00
  5    5    5      Cl   17  --   1.76877977E+02  1.72114618E+01  4.73153676E-01  7.59853357E+00
  6    6    6      Cl   17  --   2.00481512E+02  1.65571686E+01 -1.32518202E+00  7.29161333E+00
  7    7    7      Cl   17  --   1.85882191E+02  1.75585639E+01  1.12419399E+00  7.02501171E+00
  8    8    8      Cl   17  --   1.93901241E+02  1.85990244E+01 -2.35601545E+00  7.59301330E+00
  9    9    9      Cl   17  --   1.94833912E+02  1.83832430E+01  8.43947159E-01  7.58475635E+00
  10   10   10     Cl   17  --   1.84334284E+02  1.80675779E+01  3.27557912E-01  7.46851132E+00
  11   11   11     Cl   17  --   2.23955468E+02  1.71183695E+01  5.80184941E-01  7.52923896E+00
  12   12   12     Cl   17  --   2.00217235E+02  1.67970504E+01 -3.88162717E-01  7.55093012E+00
  13   13   13     Cl   17  --   1.82690391E+02  1.75026184E+01  1.86111917E+00  7.58845322E+00
  14   14   14     Cl   17  --   2.23413103E+02  1.62999556E+01 -6.64320225E-01  7.00395131E+00
  15   15   15     Cl   17  --   1.98541483E+02  1.69612036E+01  1.83586375E+00  7.44347310E+00
  16   16   16     Cl   17  --   1.88158590E+02  1.78554584E+01 -3.20708025E+00  7.59808832E+00
  17   17   17     Cl   17  --   2.29380764E+02  1.70503878E+01  8.05331827E-01  7.43727535E+00
  18   18   18     Cl   17  --   1.92778543E+02  1.72370592E+01 -2.27792578E-01  7.58831916E+00
  19   19   19     Cl   17  --   1.78702358E+02  1.74687093E+01  4.76558839E-01  7.60027681E+00
  20   20   20     Cl   17  --   2.09315653E+02  1.68365823E+01  3.67529983E-01  7.55427415E+00
  21   21   21     Cl   17  --   1.99162988E+02  1.64540166E+01  2.85054700E-01  6.96213558E+00
  22   22   22     Cl   17  --   1.84931074E+02  1.93583477E+01 -2.11942609E+00  7.58383261E+00
  23   23   23     Cl   17  --   2.05365060E+02  1.70552686E+01  4.10403084E-01  7.56469543E+00
  24   24   24     Cl   17  --   1.86306394E+02  1.73789915E+01 -1.70926149E+00  7.43646920E+00
  25   25   25     Cl   17  --   2.22482346E+02  1.77171718E+01 -1.56868588E-01  7.56432478E+00
  26   26   26     Cl   17  --   2.18589284E+02  2.14560009E+01  1.89747905E+00  7.55587302E+00
  27   27   27     Cl   17  --   2.13659800E+02  1.67997240E+01 -7.17468266E-01  6.97316458E+00
  28   28   28     Cl   17  --   1.89594202E+02  1.64656953E+01  2.53868723E-01  6.93426243E+00
  29   29   29     Hg   80  --   1.54830880E+02  7.23087184E+01  4.66638438E-01  1.90912604E+01
  30   30   30     Hg   80  --   1.54986170E+02  7.22608192E+01 -5.01668218E+00  1.90990512E+01
  31   31   31     Hg   80  --   1.64183535E+02  7.89745148E+01  3.29714076E+00  1.91208792E+01
  32   32   32     Bi   83  --   1.35513988E+02  7.70923619E+01 -6.80077113E-01  1.52351426E+01
  33   33   33     Bi   83  --   1.51092993E+02  7.58808023E+01  8.37959000E-01  1.53068613E+01
  34   34   34     Bi   83  --   1.34634142E+02  7.88765727E+01  1.39441310E+00  1.52411465E+01
  35   35   35     Bi   83  --   1.35709298E+02  7.40140029E+01 -7.75583003E-01  1.52448696E+01
  36   36   36     Bi   83  --   1.37150730E+02  7.44287782E+01  8.45163133E-02  1.52430028E+01
------------------------------------------------------------------------------------------------
  Sum                            6.72463171E+03  1.09297614E+03 -2.23302626E-11  3.40999996E+02
```

critic2 took 6.2 s, reading the grids included, with 16 threads (Intel(R) Xeon(R) Processor).

Then they were found with those settings in the hybrid HSE06.

```
       N       E                     dE             d eps       ncg     rms          rms(c)
DAV:   1    -0.121367022023E+03   -0.12137E+03   -0.44172E+00  1624   0.848E+00    0.335E+00
DAV:   2    -0.121446851273E+03   -0.79829E-01   -0.54188E-01  2480   0.321E+00    0.360E+00
DAV:   3    -0.121443171951E+03    0.36793E-02   -0.35979E-02  2184   0.680E-01    0.285E+00
DAV:   4    -0.121439020484E+03    0.41515E-02   -0.13738E-02  1848   0.360E-01    0.222E+00
DAV:   5    -0.121437767510E+03    0.12530E-02   -0.41742E-03  1600   0.231E-01    0.168E+00
DAV:   6    -0.121437280696E+03    0.48681E-03   -0.12429E-03  1008   0.178E-01    0.127E+00
DAV:   7    -0.121436994827E+03    0.28587E-03   -0.76930E-04   928   0.190E-01    0.955E-01
DAV:   8    -0.121436827133E+03    0.16769E-03   -0.67954E-04   928   0.167E-01    0.718E-01
DAV:   9    -0.121436740678E+03    0.86454E-04   -0.60960E-04   928   0.166E-01    0.539E-01
DAV:  10    -0.121436703013E+03    0.37666E-04   -0.54407E-04   928   0.148E-01    0.405E-01
DAV:  11    -0.121436688004E+03    0.15009E-04   -0.44855E-04   928   0.144E-01    0.303E-01
DAV:  12    -0.121436680103E+03    0.79014E-05   -0.36974E-04   928   0.121E-01    0.227E-01
DAV:  13    -0.121436674088E+03    0.60149E-05   -0.29015E-04   888   0.114E-01    0.170E-01
DAV:  14    -0.121436669418E+03    0.46701E-05   -0.23262E-04   872   0.951E-02
   1 F= -.12143667E+03 E0= -.12143667E+03  d E =-.132311E-58  mag=     1.0000
```

```
* Integrated atomic properties
# Integrable properties 1 to 4
# Id   cp   ncp   Name  Z   mult     Volume            Pop             Lap          electrons
  1    1    1      Cl   17  --   1.99151160E+02  1.66474198E+01  1.61834768E+00  7.30603980E+00
  2    2    2      Cl   17  --   1.79054551E+02  1.72333902E+01  5.53164851E-01  7.61910533E+00
  3    3    3      Cl   17  --   2.05604756E+02  1.68309664E+01  1.12933083E+00  7.47087087E+00
  4    4    4      Cl   17  --   1.90550973E+02  1.82749623E+01 -1.34389541E+00  7.02851863E+00
  5    5    5      Cl   17  --   1.77172712E+02  1.72251038E+01  5.22099272E-01  7.60996977E+00
  6    6    6      Cl   17  --   1.99198764E+02  1.65133222E+01 -1.25923721E+00  7.25313381E+00
  7    7    7      Cl   17  --   1.85708453E+02  1.75549645E+01  1.12028834E+00  7.02311740E+00
  8    8    8      Cl   17  --   1.94027734E+02  1.86090110E+01 -2.27006226E+00  7.60056977E+00
  9    9    9      Cl   17  --   1.95252559E+02  1.83954411E+01  7.89165695E-01  7.59500532E+00
  10   10   10     Cl   17  --   1.84937850E+02  1.80814681E+01  3.45664351E-01  7.48236326E+00
  11   11   11     Cl   17  --   2.24176995E+02  1.71250932E+01  5.92524415E-01  7.53731013E+00
  12   12   12     Cl   17  --   2.00422112E+02  1.68077990E+01 -4.11212480E-01  7.55974046E+00
  13   13   13     Cl   17  --   1.82955232E+02  1.75154811E+01  1.79363312E+00  7.59927022E+00
  14   14   14     Cl   17  --   2.23325314E+02  1.62948808E+01 -6.56356610E-01  7.00145430E+00
  15   15   15     Cl   17  --   1.98926084E+02  1.69732027E+01  1.74906781E+00  7.45599957E+00
  16   16   16     Cl   17  --   1.88495802E+02  1.78661415E+01 -3.57053113E+00  7.60650404E+00
  17   17   17     Cl   17  --   2.30126917E+02  1.70607540E+01  7.88135731E-01  7.44917322E+00
  18   18   18     Cl   17  --   1.93003824E+02  1.72487750E+01 -2.59778488E-01  7.59785827E+00
  19   19   19     Cl   17  --   1.79031345E+02  1.74827621E+01  4.45884341E-01  7.61209853E+00
  20   20   20     Cl   17  --   2.09902363E+02  1.68466518E+01  3.47642612E-01  7.56633289E+00
  21   21   21     Cl   17  --   1.99744366E+02  1.64699875E+01  1.82451985E-01  6.97772999E+00
  22   22   22     Cl   17  --   1.85163831E+02  1.93705665E+01 -1.98939916E+00  7.59393770E+00
  23   23   23     Cl   17  --   2.05825477E+02  1.70671389E+01  2.25183123E-01  7.57461730E+00
  24   24   24     Cl   17  --   1.86739277E+02  1.73907276E+01 -1.62649825E+00  7.44819441E+00
  25   25   25     Cl   17  --   2.22831050E+02  1.77268542E+01 -1.15765577E-01  7.57635246E+00
  26   26   26     Cl   17  --   2.18955721E+02  2.14670040E+01  1.78084222E+00  7.56483855E+00
  27   27   27     Cl   17  --   2.13961282E+02  1.68042526E+01 -6.73643031E-01  6.97840943E+00
  28   28   28     Cl   17  --   1.90384945E+02  1.64881209E+01  2.51531899E-01  6.95611246E+00
  29   29   29     Hg   80  --   1.53499799E+02  7.22830632E+01  5.16502414E-01  1.90671850E+01
  30   30   30     Hg   80  --   1.53625418E+02  7.22342880E+01 -4.77385811E+00  1.90744619E+01
  31   31   31     Hg   80  --   1.62796645E+02  7.89489907E+01  3.65290635E+00  1.90971766E+01
  32   32   32     Bi   83  --   1.34699050E+02  7.70604407E+01 -7.54781706E-01  1.52029494E+01
  33   33   33     Bi   83  --   1.50424766E+02  7.58558548E+01  7.23925627E-01  1.52829893E+01
  34   34   34     Bi   83  --   1.33803406E+02  7.88431748E+01  1.21744846E+00  1.52077137E+01
  35   35   35     Bi   83  --   1.34896234E+02  7.39817495E+01 -7.23416618E-01  1.52123695E+01
  36   36   36     Bi   83  --   1.36254941E+02  7.43964592E+01  8.26949158E-02  1.52105224E+01
------------------------------------------------------------------------------------------------
  Sum                            6.72463171E+03  1.09297626E+03 -8.85488904E-12  3.40999996E+02
```

The error bar is the root of the sum of the squares of the two changes in each element's mean. It covers the settings and the choice between these two functionals, and not the choice of how to divide space.

| Element | First run (e) | Lighter settings (e) | HSE06 (e) | ± |
| --- | --- | --- | --- | --- |
| Hg | +0.894 | +0.896 | +0.920 | 0.024 |
| Bi | +1.741 | +1.746 | +1.777 | 0.031 |
| Cl | -0.407 | -0.408 | -0.416 | 0.008 |

Hirshfeld's rule divides space otherwise. It shares the density at each point among the atoms in proportion to their free, neutral densities, and usually gives smaller charges. Here it was applied to the smooth valence density of the first run.

```
* Integrated atomic properties
# Integrable properties 1 to 4
# Id   cp   ncp   Name  Z   mult     Volume            Pop             Lap          electrons
  1    1    1      Cl   17  --   1.82823538E+02  1.68462698E+01 -2.10143596E-01  7.10807250E+00
  2    2    2      Cl   17  --   1.51754250E+02  1.69598997E+01 -8.74579700E-01  7.19826759E+00
  3    3    3      Cl   17  --   1.81414373E+02  1.77944754E+01 -3.20443304E-01  7.20820116E+00
  4    4    4      Cl   17  --   1.88384232E+02  1.67773514E+01 -7.40101501E-02  6.99801653E+00
  5    5    5      Cl   17  --   1.52444939E+02  1.69287811E+01 -8.72378363E-01  7.18168697E+00
  6    6    6      Cl   17  --   1.82474153E+02  1.69847670E+01 -4.10539348E-01  7.11693679E+00
  7    7    7      Cl   17  --   1.83316250E+02  1.66962871E+01 -1.42224826E-01  6.97304327E+00
  8    8    8      Cl   17  --   1.66479756E+02  1.68890148E+01 -8.32725101E-01  7.19262152E+00
  9    9    9      Cl   17  --   1.67207390E+02  1.69445144E+01 -8.11179648E-01  7.18670445E+00
  10   10   10     Cl   17  --   1.62132466E+02  1.69999791E+01 -3.89161892E-01  7.20023850E+00
  11   11   11     Cl   17  --   1.98057584E+02  1.67869096E+01 -5.35300505E-01  7.21988695E+00
  12   12   12     Cl   17  --   1.77007742E+02  1.67292615E+01 -7.58308154E-01  7.15930415E+00
  13   13   13     Cl   17  --   1.56915859E+02  1.67791897E+01 -8.62927974E-01  7.17414455E+00
  14   14   14     Cl   17  --   2.17241783E+02  1.66588159E+01 -6.53264744E-02  6.98785202E+00
  15   15   15     Cl   17  --   1.78114988E+02  1.68217831E+01 -3.42913599E-01  7.18500793E+00
  16   16   16     Cl   17  --   1.59301597E+02  1.67784359E+01 -8.22864011E-01  7.20095115E+00
  17   17   17     Cl   17  --   2.04039640E+02  1.76413015E+01 -2.57177371E-01  7.20878770E+00
  18   18   18     Cl   17  --   1.66819283E+02  1.69805603E+01 -8.49892829E-01  7.17509429E+00
  19   19   19     Cl   17  --   1.54283481E+02  1.70454628E+01 -8.76746870E-01  7.18120382E+00
  20   20   20     Cl   17  --   1.82365828E+02  1.72458446E+01 -6.39804762E-01  7.21307480E+00
  21   21   21     Cl   17  --   1.98142294E+02  1.67001938E+01 -3.98098536E-03  6.96452004E+00
  22   22   22     Cl   17  --   1.58786664E+02  1.69906743E+01 -8.19910130E-01  7.19283022E+00
  23   23   23     Cl   17  --   1.79246230E+02  1.70201549E+01 -7.71302242E-01  7.17394020E+00
  24   24   24     Cl   17  --   1.68065883E+02  1.85740922E+01 -2.93156693E-01  7.19718052E+00
  25   25   25     Cl   17  --   1.93354757E+02  1.85403959E+01 -6.38033388E-01  7.22993723E+00
  26   26   26     Cl   17  --   1.92089242E+02  1.73232023E+01 -7.70461091E-01  7.16530439E+00
  27   27   27     Cl   17  --   2.14367109E+02  1.75363832E+01  1.65613271E-02  6.98961368E+00
  28   28   28     Cl   17  --   1.93580763E+02  1.72768587E+01  1.01364779E-02  6.94422908E+00
  29   29   29     Hg   80  --   1.99591593E+02  7.87330397E+01  6.32756838E-01  1.95932245E+01
  30   30   30     Hg   80  --   1.97103122E+02  7.91092163E+01  5.61378259E-01  1.95843699E+01
  31   31   31     Hg   80  --   2.07845183E+02  7.78682017E+01  5.82260808E-01  1.96013707E+01
  32   32   32     Bi   83  --   2.13644257E+02  1.10650230E+02  2.51398134E+00  1.64453870E+01
  33   33   33     Bi   83  --   2.48000824E+02  7.99846964E+01  2.43031874E+00  1.64876488E+01
  34   34   34     Bi   83  --   2.11563253E+02  8.20995702E+01  2.51492655E+00  1.64544870E+01
  35   35   35     Bi   83  --   2.16004007E+02  7.71740202E+01  2.49727292E+00  1.64539023E+01
  36   36   36     Bi   83  --   2.20667394E+02  7.61215461E+01  2.48589974E+00  1.64529592E+01
------------------------------------------------------------------------------------------------
  Sum                            6.72463171E+03  1.14099138E+03 -2.83054469E-10  3.41000001E+02
```

critic2 took 14.4 s, reading the grids included, with 16 threads (AMD EPYC).

| Element | Valence | Mean N | Hirshfeld charge (e) | Bader charge (e) |
| --- | --- | --- | --- | --- |
| Hg | 20 | 19.593 | +0.407 | +0.894 |
| Bi | 17 | 16.459 | +0.541 | +1.741 |
| Cl | 7 | 7.140 | -0.140 | -0.407 |

The nominal charges are oxidation states that were assumed with the composition, and not calculated, so they need not be this structure's. Against them the mean Bader charges are Hg +0.89 for +1 (89%), Bi +1.74 for +5 (35%) and Cl -0.41 for -1 (41%).

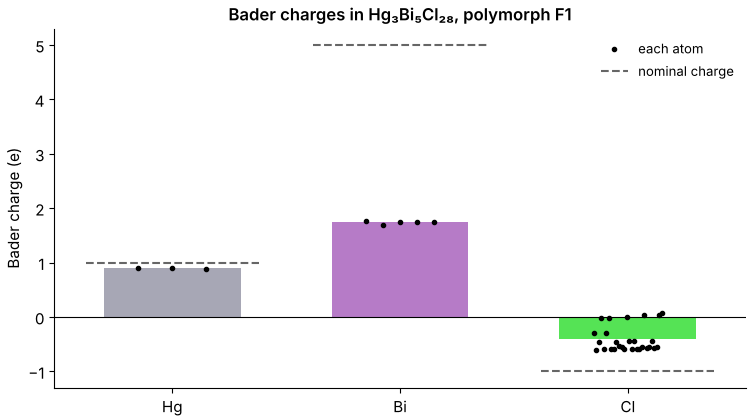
The Bader charge of each atom (dots) and each element's mean (bars), with the assumed nominal charges (dashed).

Neighbours are pairs with no third atom in the sphere that they span, and within 1.2 times either atom's nearest distance, with each distance scaled by the two covalent radii. A contact with under a fifth of the density of the densest one between the same elements is left out, as is one whose line dips twice. Along each pair's straight line the density of all electrons was interpolated, and its least value found. That lies close to the bond critical point of an unbent bond. It is low where closed shells touch, and higher where electrons are shared. Its place divides the distance into two radii.

| Pair | Distance (Å) | In the cell | Least density (e/Å³) | First radius (Å) | Second radius (Å) |
| --- | --- | --- | --- | --- | --- |
| Cl21–Cl28 | 1.989 | 1 | 1.129 | 0.99 | 0.99 |
| Cl27–Cl4 | 1.997 | 1 | 1.110 | 1.00 | 1.00 |
| Cl14–Cl7 | 2.012 | 1 | 1.077 | 1.01 | 1.01 |
| Hg3–Cl17 | 2.312 | 1 | 0.699 | 1.16 | 1.16 |
| Hg2–Cl15 | 2.317 | 1 | 0.692 | 1.16 | 1.16 |
| Hg3–Cl24 | 2.320 | 1 | 0.688 | 1.16 | 1.16 |
| Hg2–Cl1 | 2.326 | 1 | 0.676 | 1.16 | 1.16 |
| Hg1–Cl3 | 2.343 | 1 | 0.652 | 1.17 | 1.17 |
| Hg1–Cl10 | 2.349 | 1 | 0.645 | 1.17 | 1.17 |
| Bi2–Cl11 | 2.451 | 1 | 0.571 | 1.20 | 1.25 |
| Bi2–Cl20 | 2.523 | 1 | 0.491 | 1.24 | 1.29 |
| Bi5–Cl16 | 2.575 | 1 | 0.450 | 1.26 | 1.31 |
| Bi2–Cl25 | 2.577 | 1 | 0.442 | 1.26 | 1.31 |
| Bi1–Cl22 | 2.602 | 1 | 0.428 | 1.27 | 1.33 |
| Bi4–Cl8 | 2.603 | 1 | 0.425 | 1.28 | 1.33 |
| Bi3–Cl2 | 2.626 | 1 | 0.405 | 1.29 | 1.34 |
| Bi4–Cl12 | 2.660 | 1 | 0.381 | 1.30 | 1.36 |
| Bi3–Cl23 | 2.672 | 1 | 0.372 | 1.31 | 1.36 |
| Bi3–Cl9 | 2.674 | 1 | 0.369 | 1.31 | 1.36 |
| Bi5–Cl13 | 2.687 | 1 | 0.360 | 1.32 | 1.37 |
| Bi4–Cl26 | 2.697 | 1 | 0.355 | 1.32 | 1.38 |
| Bi5–Cl18 | 2.702 | 1 | 0.349 | 1.32 | 1.38 |
| Bi1–Cl5 | 2.723 | 1 | 0.336 | 1.33 | 1.39 |
| Bi1–Cl12 | 2.748 | 1 | 0.320 | 1.35 | 1.40 |
| Bi1–Cl26 | 2.752 | 1 | 0.319 | 1.35 | 1.40 |
| Bi1–Cl19 | 2.763 | 1 | 0.310 | 1.35 | 1.41 |
| Bi5–Cl23 | 2.773 | 1 | 0.304 | 1.36 | 1.41 |
| Bi4–Cl19 | 2.784 | 1 | 0.298 | 1.36 | 1.42 |
| Bi3–Cl18 | 2.810 | 1 | 0.285 | 1.38 | 1.43 |
| Bi5–Cl9 | 2.813 | 1 | 0.280 | 1.38 | 1.43 |
| Bi4–Cl5 | 2.835 | 1 | 0.270 | 1.39 | 1.45 |
| Bi3–Cl13 | 2.860 | 1 | 0.258 | 1.40 | 1.46 |
| Bi2–Cl6 | 3.013 | 1 | 0.188 | 1.51 | 1.51 |
| Bi3–Cl8 | 3.103 | 1 | 0.158 | 1.55 | 1.55 |
| Bi4–Cl2 | 3.130 | 1 | 0.149 | 1.56 | 1.56 |
| Bi3–Cl19 | 3.243 | 1 | 0.115 | 1.62 | 1.62 |
| Bi5–Cl5 | 3.253 | 1 | 0.116 | 1.63 | 1.63 |

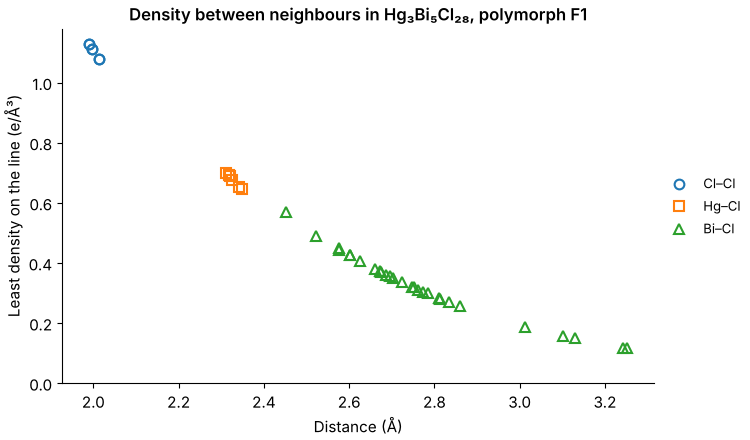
The least electron density on the straight line between each pair of neighbours, against their distance.

This is the density in e/Å³ along the densest contact of each pair of elements, against the share of the way from the first atom to the second.

| Share | Cl–Cl, 1.99 Å | Hg–Cl, 2.31 Å | Bi–Cl, 2.45 Å |
| --- | --- | --- | --- |
| 0.15 | 15.6 | 42.1 | 33.9 |
| 0.20 | 4.01 | 16.5 | 15.3 |
| 0.25 | 2.04 | 8.21 | 6.82 |
| 0.30 | 1.67 | 3.95 | 2.98 |
| 0.35 | 1.46 | 1.97 | 1.44 |
| 0.40 | 1.28 | 1.12 | 0.837 |
| 0.45 | 1.17 | 0.789 | 0.617 |
| 0.50 | 1.13 | 0.699 | 0.571 |
| 0.55 | 1.17 | 0.753 | 0.633 |
| 0.60 | 1.28 | 0.913 | 0.79 |
| 0.65 | 1.46 | 1.17 | 1.04 |
| 0.70 | 1.67 | 1.5 | 1.39 |
| 0.75 | 2.05 | 1.84 | 1.77 |
| 0.80 | 4.01 | 2.51 | 2.28 |
| 0.85 | 15.6 | 7.63 | 5.79 |

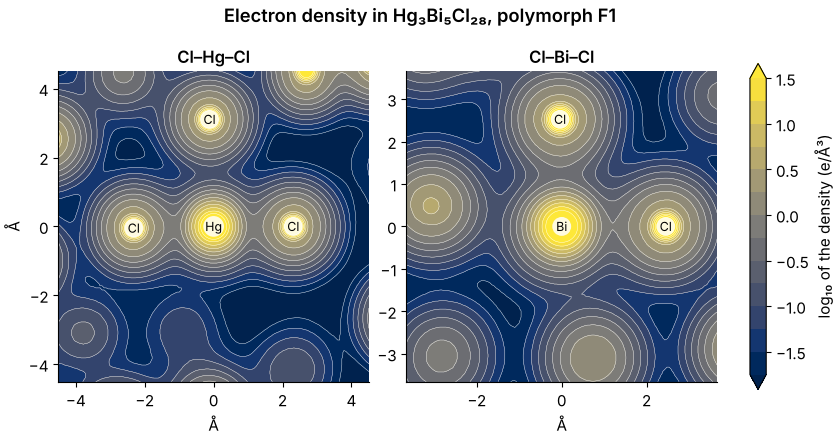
The density of all electrons in planes through Cl–Hg–Cl and Cl–Bi–Cl, with contours a quarter of a decade apart. Atoms within 0.35 Å of a plane are labelled.

The electron localisation function, ELF, is near 1 where electrons pair, 0.5 in a uniform gas, and near 0 between closed shells. It was found from the smooth valence orbitals, as the mean of the two spins', on a grid of 48×60×90 points, so it is only qualitative near a nucleus, and means nothing inside the cores. These are its values along the same lines.

| Share | Cl–Cl | Hg–Cl | Bi–Cl |
| --- | --- | --- | --- |
| 0.25 | 0.51 | 0.55 | 0.18 |
| 0.30 | 0.64 | 0.46 | 0.27 |
| 0.35 | 0.71 | 0.35 | 0.37 |
| 0.40 | 0.75 | 0.26 | 0.35 |
| 0.45 | 0.75 | 0.24 | 0.32 |
| 0.50 | 0.76 | 0.35 | 0.40 |
| 0.55 | 0.76 | 0.56 | 0.59 |
| 0.60 | 0.75 | 0.73 | 0.74 |
| 0.65 | 0.72 | 0.80 | 0.80 |
| 0.70 | 0.64 | 0.80 | 0.81 |
| 0.75 | 0.52 | 0.74 | 0.77 |

| Pair | Mean ELF where the density is least |
| --- | --- |
| Cl–Cl | 0.75 |
| Hg–Cl | 0.34 |
| Bi–Cl | 0.27 |

Its maxima above 0.6 that lie over 0.45 Å from every nucleus mark bonding pairs, lone pairs, or the closed outer shell of an anion or a cation. One this close to a heavy atom can lie inside its core. In a void with almost no density the function is unreliable. Those over 0.5 Å beyond the nearest atom's covalent radius aren't listed. This is the highest beside each site.

| Nearest site | ELF | Fractional position | Distance (Å) | Next nearest | Its distance (Å) |
| --- | --- | --- | --- | --- | --- |
| Cl28 | 0.94 | 0.917 0.000 0.833 | 0.83 | Cl21 | 2.30 |
| Cl7 | 0.94 | 0.562 0.867 0.900 | 0.74 | Cl14 | 2.27 |
| Cl27 | 0.94 | 0.354 0.250 0.900 | 0.80 | Cl4 | 2.33 |
| Cl14 | 0.94 | 0.354 0.783 0.856 | 0.75 | Cl7 | 2.27 |
| Cl21 | 0.94 | 0.833 0.967 0.022 | 0.74 | Cl28 | 2.28 |
| Cl4 | 0.94 | 0.208 0.100 0.011 | 0.79 | Cl27 | 2.32 |
| Cl1 | 0.92 | 0.562 0.583 0.600 | 0.80 | Hg2 | 2.70 |
| Cl24 | 0.91 | 0.812 0.433 0.556 | 0.78 | Hg3 | 2.66 |
| Cl15 | 0.91 | 0.917 0.633 0.556 | 0.82 | Hg2 | 2.69 |
| Cl3 | 0.91 | 0.188 0.933 0.700 | 0.78 | Hg1 | 2.63 |
| Cl17 | 0.91 | 0.583 0.017 0.733 | 0.75 | Hg3 | 2.57 |
| Cl12 | 0.91 | 0.625 0.417 0.122 | 0.82 | Cl18 | 2.80 |
| Cl23 | 0.91 | 0.625 0.800 0.433 | 0.82 | Cl19 | 2.83 |
| Cl26 | 0.91 | 0.146 0.400 0.133 | 0.81 | Cl13 | 2.93 |
| Cl18 | 0.91 | 0.542 0.150 0.133 | 0.80 | Cl27 | 2.87 |
| Cl10 | 0.91 | 0.333 0.400 0.467 | 0.79 | Hg1 | 2.73 |
| Cl5 | 0.91 | 0.000 0.550 0.411 | 0.74 | Cl24 | 2.73 |
| Cl6 | 0.91 | 0.562 0.367 0.811 | 0.74 | Cl27 | 2.63 |
| Cl19 | 0.91 | 0.521 0.567 0.411 | 0.74 | Cl10 | 2.83 |
| Cl9 | 0.91 | 0.083 0.950 0.444 | 0.76 | Bi3 | 2.93 |
| Cl13 | 0.91 | 0.000 0.150 0.133 | 0.83 | Cl11 | 2.71 |
| Cl20 | 0.91 | 0.188 0.250 0.800 | 0.76 | Cl27 | 2.79 |
| Cl8 | 0.90 | 0.208 0.800 0.133 | 0.74 | Bi4 | 2.89 |
| Cl2 | 0.90 | 0.208 0.200 0.411 | 0.75 | Hg1 | 2.56 |
| Cl16 | 0.90 | 0.667 0.183 0.422 | 0.76 | Hg3 | 2.84 |
| Cl22 | 0.90 | 0.708 0.800 0.122 | 0.79 | Cl21 | 2.44 |
| Cl11 | 0.90 | 0.917 0.283 0.967 | 0.81 | Bi2 | 2.76 |
| Cl25 | 0.90 | 0.042 0.733 0.811 | 0.81 | Bi2 | 2.92 |
| Bi2 | 0.61 | 0.708 0.650 0.767 | 1.40 | Cl1 | 2.69 |
| Hg3 | 0.60 | 0.708 0.167 0.644 | 0.50 | Cl17 | 2.01 |

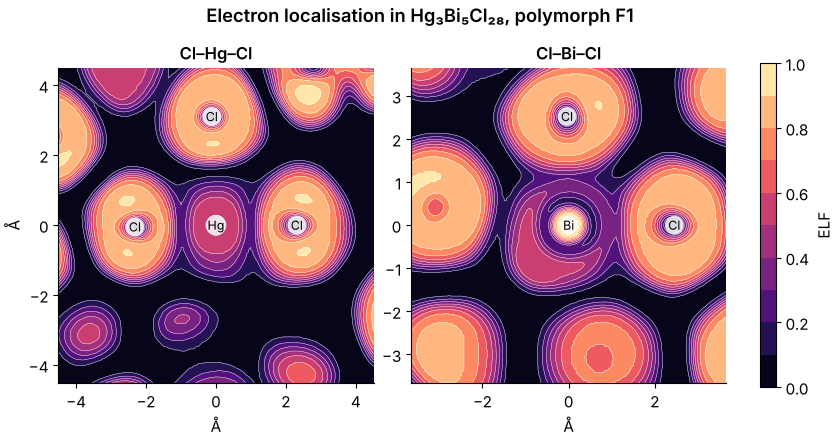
The electron localisation function of the valence electrons in planes through Cl–Hg–Cl and Cl–Bi–Cl. Atoms within 0.35 Å of a plane are labelled, and values inside their cores mean nothing. Any specks or ragged edges where the density is low are numerical noise.

VASP averages an electron's electrostatic energy in the smooth density over a small sphere round each nucleus. Between atoms of one element, a lower energy tends to bind the core electrons more tightly. It isn't a core level, which also feels exchange and correlation, and the true shape of the atom's own shells inside its sphere. So calculated core levels can split by more or less. These are VASP's values in eV, with the atoms in order of atomic number.

```
 average (electrostatic) potential at core
       1-152.1080       2-151.8117       3-151.5143       4-152.5802       5-151.8107
       6-151.8482       7-152.8975       8-151.7951       9-151.8941      10-151.6278
      11-150.8411      12-151.7835      13-151.8388      14-152.7613      15-151.4914
      16-151.7456      17-151.3709      18-151.8533      19-151.8515      20-151.2332
      21-152.9936      22-151.7907      23-151.8445      24-151.4188      25-151.0896
      26-151.7968      27-152.4971      28-153.0019      29 -98.6256      30 -98.8220
      31 -98.6485      32 -66.0525      33 -65.2852      34 -66.1006      35 -66.0188
      36 -66.0305
```

| Site | Energy at the core (eV) | Below the element's mean (eV) | Madelung potential of the Bader charges (V) | Of the nominal charges (V) |
| --- | --- | --- | --- | --- |
| Hg1 | -98.626 | -0.07 | -7.71 | -15.69 |
| Hg2 | -98.822 | +0.12 | -7.66 | -17.32 |
| Hg3 | -98.648 | -0.05 | -7.35 | -17.97 |
| Bi1 | -66.052 | +0.15 | -10.95 | -14.20 |
| Bi2 | -65.285 | -0.61 | -12.29 | -44.35 |
| Bi3 | -66.101 | +0.20 | -10.65 | -14.09 |
| Bi4 | -66.019 | +0.12 | -10.79 | -14.00 |
| Bi5 | -66.031 | +0.13 | -10.72 | -13.74 |
| Cl1 | -152.108 | +0.21 | +1.87 | -2.18 |
| Cl2 | -151.812 | -0.08 | +7.69 | +30.43 |
| Cl3 | -151.514 | -0.38 | +3.43 | -4.30 |
| Cl4 | -152.580 | +0.68 | -1.51 | -5.56 |
| Cl5 | -151.811 | -0.09 | +7.06 | +29.73 |
| Cl6 | -151.848 | -0.05 | +1.66 | -8.37 |
| Cl7 | -152.898 | +1.00 | -0.99 | -10.52 |
| Cl8 | -151.795 | -0.10 | +6.83 | +25.37 |
| Cl9 | -151.894 | 0.00 | +6.69 | +25.40 |
| Cl10 | -151.628 | -0.27 | +4.26 | +8.48 |
| Cl11 | -150.841 | -1.06 | +3.16 | +2.08 |
| Cl12 | -151.784 | -0.11 | +5.56 | +21.07 |
| Cl13 | -151.839 | -0.06 | +6.60 | +26.45 |
| Cl14 | -152.761 | +0.87 | -1.78 | -12.11 |
| Cl15 | -151.491 | -0.40 | +3.37 | +4.39 |
| Cl16 | -151.746 | -0.15 | +7.30 | +29.11 |
| Cl17 | -151.371 | -0.53 | +3.15 | -5.89 |
| Cl18 | -151.853 | -0.04 | +6.83 | +25.99 |
| Cl19 | -151.851 | -0.04 | +7.12 | +29.79 |
| Cl20 | -151.233 | -0.66 | +4.44 | -3.17 |
| Cl21 | -152.994 | +1.10 | -2.11 | -9.75 |
| Cl22 | -151.791 | -0.11 | +6.65 | +23.97 |
| Cl23 | -151.845 | -0.05 | +6.13 | +24.88 |
| Cl24 | -151.419 | -0.48 | +3.43 | +6.72 |
| Cl25 | -151.090 | -0.81 | +3.93 | -4.17 |
| Cl26 | -151.797 | -0.10 | +5.51 | +20.86 |
| Cl27 | -152.497 | +0.60 | -2.55 | -12.48 |
| Cl28 | -153.002 | +1.11 | -2.47 | -16.03 |

The Madelung potentials are Ewald sums over point charges at the other nuclei. A higher one binds electrons more tightly, but it leaves out the atom's own charge and the shapes of its neighbours, so it need not follow small shifts. Their energy, E = ½ Σ qV, is -2.48 eV per atom with the Bader charges and -11.02 with the nominal ones.

Further known sources of error: the electrons' incomplete convergence.

## Thermal expansion and heat capacity of polymorph F1

The phonons here are calculated in the learned interatomic potential that was used for the structure search.

A harmonic crystal doesn't expand. A real one does because its frequencies change with strain, so that straining it can lower the phonons' free energy at the cost of some elastic energy. Two routes are taken. The first expands to first order about the static structure, which gives every direction. The second finds the least of the free energy over several volumes, which also gives the bulk modulus against temperature, but it keeps the static shape of the cell at each volume. Neither includes the change of frequency that the phonons' own amplitudes bring.

Polymorph F1's values are those of ordering F1-1 (P1, 36 atoms) alone. It stands for 100% of the weight at 300 K, which is its own and that of any other orderings that weren't calculated and are assigned to it. It is periodic, so disorder among the sites isn't included.

### Polymorph F1

The ordering (P1, 36 atoms) was taken from DFT and relaxed again in the learned potential, since phonons need a structure at rest in the forces that are used. Its volume went from 27.680 to 28.402 Å³ per atom, a change of 2.6%, and the furthest that an atom moved within the cell was 0.289 Å. The conventional cell is then a = 8.145, b = 9.644 and c = 14.552 Å, with α = 76.1°, β = 85.7° and γ = 67.2°.

The force constants come from moving each of the 36 atoms of the primitive cell by ±0.02 Å along three axes, in a supercell of 1620 atoms whose shortest repeat is 37.4 Å. On a mesh of 10×8×6 wave vectors, which avoids Γ, the frequencies reach 16.61 THz and average 4.21 THz. As interpolated, the lowest is imaginary, at 0.08i THz, and the 0.02% of the modes that are imaginary or under 0.1 THz are left out of every sum.

The softest interpolated modes were calculated again in supercells that hold their wave vectors, which are given in the conventional cell's reciprocal axes.

| q | Atoms in the supercell | Lowest mode as interpolated (THz) | Calculated directly (THz) |
| --- | --- | --- | --- |
| (−4/29, −2/29, −7/29) | 1044 | 0.11i | 0.21 |
| (1/8, 1/8, 1/8) | 288 | 0.11i | 0.16 |

The mesh's modes are spread as follows, per atom of the crystal. Each mode is divided among the elements by their shares of its kinetic energy.

| Frequency (THz) | All | Cl | Hg | Bi |
| --- | --- | --- | --- | --- |
| 0.00 to 0.55 | 0.0612 | 0.0259 | 0.0168 | 0.0186 |
| 0.55 to 1.11 | 0.3515 | 0.1455 | 0.1041 | 0.1019 |
| 1.11 to 1.66 | 0.3363 | 0.1690 | 0.0707 | 0.0966 |
| 1.66 to 2.22 | 0.3075 | 0.2271 | 0.0185 | 0.0620 |
| 2.22 to 2.77 | 0.3258 | 0.2747 | 0.0097 | 0.0414 |
| 2.77 to 3.32 | 0.2309 | 0.2071 | 0.0040 | 0.0199 |
| 3.32 to 3.88 | 0.2294 | 0.2137 | 0.0034 | 0.0123 |
| 3.88 to 4.43 | 0.1803 | 0.1697 | 0.0012 | 0.0094 |
| 4.43 to 4.98 | 0.1810 | 0.1736 | 0.0007 | 0.0066 |
| 4.98 to 5.54 | 0.0495 | 0.0470 | 0.0001 | 0.0025 |
| 5.54 to 6.09 | 0.0517 | 0.0480 | 0.0000 | 0.0037 |
| 6.09 to 6.65 | 0.0273 | 0.0272 | 0.0001 | 0.0000 |
| 6.65 to 7.20 | 0.0356 | 0.0342 | 0.0000 | 0.0015 |
| 7.20 to 7.75 | 0.0745 | 0.0695 | 0.0000 | 0.0050 |
| 7.75 to 8.31 | 0.1078 | 0.0957 | 0.0001 | 0.0120 |
| 8.31 to 8.86 | 0.0758 | 0.0674 | 0.0001 | 0.0084 |
| 8.86 to 9.42 | 0.1017 | 0.0931 | 0.0003 | 0.0083 |
| 9.42 to 9.97 | 0.0863 | 0.0818 | 0.0002 | 0.0044 |
| 9.97 to 10.52 | 0.0186 | 0.0164 | 0.0001 | 0.0021 |
| 10.52 to 11.08 | 0.0550 | 0.0418 | 0.0131 | 0.0001 |
| 11.08 to 11.63 | 0.0284 | 0.0214 | 0.0070 | 0.0000 |
| 16.06 to 16.62 | 0.0833 | 0.0833 | 0.0000 | 0.0000 |

#### Heat capacity and entropy

With x = hν/kT, a mode adds k·x²eˣ/(eˣ − 1)² to the heat capacity, k[x/(eˣ − 1) − ln(1 − e⁻ˣ)] to the entropy, and hν/2 + kT ln(1 − e⁻ˣ) to the free energy. These are averaged over the mesh, and given per atom. The mean square frequency is 30.17 THz², which corresponds to a Debye temperature of (h/k)·√(5⟨ν²⟩/3) = 340 K.

| T (K) | Free energy (meV) | Energy (meV) | Entropy (k) | Cv (k) | Cv (J/(g K)) |
| --- | --- | --- | --- | --- | --- |
| 0 | 26.11 | 26.11 | 0.0000 | 0.0000 | 0.0000 |
| 30 | 25.55 | 27.12 | 0.6058 | 0.9214 | 0.1045 |
| 40 | 24.90 | 28.04 | 0.9132 | 1.2199 | 0.1384 |
| 50 | 23.98 | 29.20 | 1.2122 | 1.4606 | 0.1656 |
| 75 | 20.62 | 32.84 | 1.8917 | 1.8865 | 0.2140 |
| 100 | 15.90 | 37.23 | 2.4751 | 2.1646 | 0.2455 |
| 125 | 10.01 | 42.11 | 2.9800 | 2.3568 | 0.2673 |
| 150 | 3.10 | 47.34 | 3.4225 | 2.4937 | 0.2828 |
| 200 | −13.30 | 58.50 | 4.1662 | 2.6681 | 0.3026 |
| 250 | −32.60 | 70.23 | 4.7733 | 2.7686 | 0.3140 |
| 300 | −54.30 | 82.30 | 5.2840 | 2.8307 | 0.3210 |
| 350 | −78.04 | 94.59 | 5.7236 | 2.8712 | 0.3256 |
| 400 | −103.54 | 107.03 | 6.1089 | 2.8990 | 0.3288 |
| 450 | −130.62 | 119.56 | 6.4516 | 2.9188 | 0.3310 |
| 500 | −159.09 | 132.17 | 6.7599 | 2.9333 | 0.3327 |
| 600 | −219.72 | 157.54 | 7.2966 | 2.9528 | 0.3349 |
| 700 | −284.61 | 183.04 | 7.7527 | 2.9648 | 0.3362 |
| 800 | −353.17 | 208.63 | 8.1492 | 2.9727 | 0.3371 |
| 900 | −424.93 | 234.27 | 8.4997 | 2.9782 | 0.3378 |
| 1000 | −499.55 | 259.95 | 8.8137 | 2.9822 | 0.3382 |

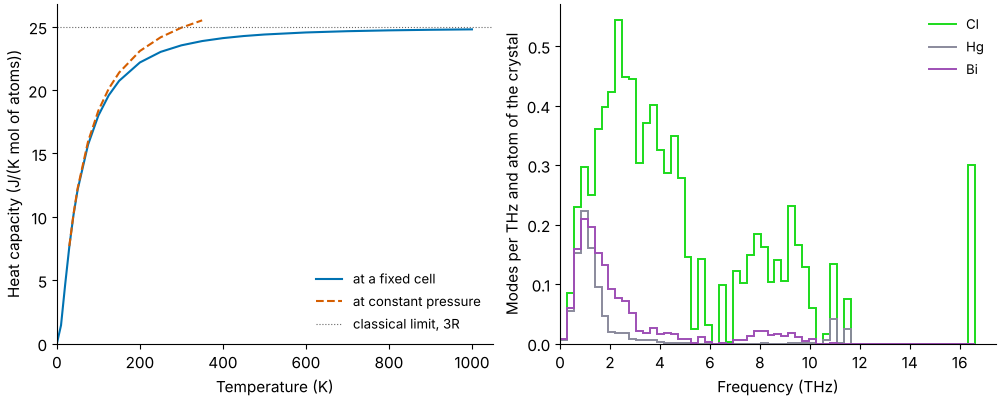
The lattice's heat capacity in F1 (left), and the density of the phonons from which it comes, divided among the elements by their shares of each mode's kinetic energy (right). The curve at constant pressure ends before the strain from warming passes 1.7% in the mean or 3% in one direction.

#### Stiffness

The cell was strained by ±0.6% in each of the six Voigt directions, with shears as engineering strains, and its atoms were relaxed each time. x, y and z are the Cartesian axes in which the conventional cell's unit vectors are a = (1.000, 0.000, 0.000), b = (0.388, 0.922, 0.001), c = (0.075, 0.228, 0.971). Stresses are in GPa, and positive in tension.

| Strain | xx | yy | zz | yz | xz | xy | Energy (meV/atom) | Largest shift (Å) |
| --- | --- | --- | --- | --- | --- | --- | --- | --- |
| +xx | 0.123 | 0.034 | 0.049 | 0.002 | 0.004 | 0.003 | 0.066 | 0.028 |
| −xx | −0.130 | −0.036 | −0.051 | −0.002 | −0.004 | −0.005 | 0.070 | 0.028 |
| +yy | 0.034 | 0.111 | 0.038 | 0.003 | −0.002 | −0.005 | 0.059 | 0.021 |
| −yy | −0.036 | −0.118 | −0.040 | −0.003 | 0.002 | 0.004 | 0.063 | 0.020 |
| +zz | 0.048 | 0.037 | 0.089 | −0.009 | −0.009 | 0.004 | 0.048 | 0.015 |
| −zz | −0.052 | −0.040 | −0.096 | 0.010 | 0.010 | −0.005 | 0.050 | 0.016 |
| +yz | 0.001 | 0.003 | −0.010 | 0.022 | 0.001 | −0.001 | 0.012 | 0.018 |
| −yz | −0.003 | −0.004 | 0.008 | −0.021 | −0.001 | 0.000 | 0.012 | 0.019 |
| +xz | 0.003 | −0.003 | −0.010 | 0.001 | 0.033 | 0.000 | 0.018 | 0.020 |
| −xz | −0.005 | 0.002 | 0.009 | −0.001 | −0.033 | 0.000 | 0.018 | 0.021 |
| +xy | 0.004 | −0.005 | 0.005 | −0.001 | 0.000 | 0.036 | 0.019 | 0.025 |
| −xy | −0.005 | 0.004 | −0.004 | 0.001 | 0.000 | −0.037 | 0.020 | 0.024 |

Each column of the stiffness is the difference between two such stresses over 0.012. So C₁₁ = (0.123 − (−0.130))/0.012 = 21.1 GPa. Making the matrix symmetric and giving it the relaxed structure's symmetry changes no entry by more than 0.1 GPa.

| C (GPa) | xx | yy | zz | yz | xz | xy |
| --- | --- | --- | --- | --- | --- | --- |
| xx | 21.1 | 5.9 | 8.3 | 0.3 | 0.7 | 0.7 |
| yy | 5.9 | 19.0 | 6.5 | 0.6 | −0.4 | −0.8 |
| zz | 8.3 | 6.5 | 15.4 | −1.5 | −1.5 | 0.7 |
| yz | 0.3 | 0.6 | −1.5 | 3.5 | 0.2 | −0.1 |
| xz | 0.7 | −0.4 | −1.5 | 0.2 | 5.5 | 0.0 |
| xy | 0.7 | −0.8 | 0.7 | −0.1 | 0.0 | 6.0 |

Its least eigenvalue is 3.0 GPa, so it resists every strain. Its inverse is the compliance S, and one over the sum of S's upper left nine entries is the static bulk modulus under even pressure, 10.5 GPa.

#### Grüneisen parameters

The force constants were calculated again in each of the twelve strained cells. A mode with eigenvector e and angular frequency ω then has γᵢ = −⟨e|∂D/∂εᵢ|e⟩/(2ω²) = −∂ln ω/∂εᵢ, where D is the dynamical matrix, and its volume parameter is the mean of γ along x, y and z. The optical modes at Γ are these. Modes within 0.005 THz share their mean. No separate long-range electric term is added to the phonons, so the splitting of longitudinal from transverse optical modes is missing at Γ and rough near it.

| Mode | THz | Mostly | γ xx | γ yy | γ zz | γ volume |
| --- | --- | --- | --- | --- | --- | --- |
| 4 | 0.48 | Bi 37% | 3.28 | 1.50 | 3.40 | 2.72 |
| 5 | 0.53 | Cl 51% | 1.68 | 0.66 | 1.29 | 1.21 |
| 6 | 0.64 | Cl 52% | 1.04 | 3.93 | 1.38 | 2.12 |
| 7 | 0.68 | Bi 35% | 0.46 | 1.62 | 1.11 | 1.06 |
| 8 | 0.72 | Hg 51% | 1.09 | −0.07 | 1.16 | 0.73 |
| 9 | 0.78 | Bi 57% | −1.03 | −0.64 | −0.68 | −0.78 |
| 10 | 0.83 | Cl 53% | 0.34 | 3.13 | 0.91 | 1.46 |
| 11 | 0.87 | Cl 39% | 0.21 | 4.45 | 0.96 | 1.88 |
| 12 | 0.98 | Bi 46% | −0.06 | 1.30 | 2.50 | 1.25 |
| 13 | 1.00 | Hg 41% | 0.20 | 0.88 | 2.32 | 1.14 |
| 14 | 1.02 | Bi 50% | 0.30 | 0.80 | 2.19 | 1.10 |
| 15 | 1.09 | Cl 50% | 1.80 | 1.28 | 2.17 | 1.75 |
| 16 | 1.12 | Cl 62% | 1.28 | 1.30 | 1.95 | 1.51 |
| 17 | 1.14 | Hg 60% | 0.61 | 1.63 | 0.35 | 0.86 |
| 18 | 1.15 | Cl 62% | 1.86 | 2.14 | 2.11 | 2.03 |
| 19 | 1.20 | Cl 53% | 1.52 | 1.07 | 1.81 | 1.47 |
| 20 | 1.21 | Bi 37% | 1.27 | 1.92 | 2.19 | 1.79 |
| 21 | 1.34 | Cl 74% | 2.46 | 3.14 | 1.61 | 2.40 |
| 22 | 1.36 | Hg 39% | 1.82 | 1.90 | 1.88 | 1.87 |
| 23 | 1.48 | Cl 74% | 2.26 | 1.10 | 1.84 | 1.73 |
| 24 | 1.51 | Cl 69% | 1.92 | 1.72 | 2.99 | 2.21 |
| 25 | 1.54 | Cl 50% | 1.91 | 1.44 | 0.87 | 1.41 |
| 26 | 1.61 | Cl 62% | 1.59 | 1.79 | 1.66 | 1.68 |
| 27 | 1.65 | Cl 45% | 1.41 | 0.61 | 0.74 | 0.92 |
| 28 | 1.66 | Cl 58% | 2.70 | 2.22 | 2.00 | 2.31 |
| 29 | 1.71 | Cl 76% | 2.72 | 2.21 | 2.28 | 2.40 |
| 30 | 1.75 | Cl 80% | 1.61 | 1.93 | 1.84 | 1.79 |
| 31 | 1.77 | Cl 68% | 2.33 | 2.05 | 1.33 | 1.90 |
| 32 | 1.86 | Cl 73% | 1.70 | 1.84 | 1.32 | 1.62 |
| 33 | 1.88 | Cl 80% | 0.78 | 1.05 | 1.10 | 0.98 |
| 34 | 1.91 | Cl 86% | 2.00 | 1.81 | 2.18 | 2.00 |
| 35 | 1.96 | Cl 84% | 2.74 | 1.96 | 1.37 | 2.02 |
| 36 | 2.05 | Cl 73% | 1.66 | 2.09 | 0.80 | 1.52 |
| 37 | 2.10 | Cl 88% | 2.58 | 1.60 | 1.17 | 1.78 |
| 38 | 2.12 | Cl 87% | 2.19 | 2.02 | 1.57 | 1.93 |
| 39 | 2.23 | Cl 85% | 1.92 | 2.71 | 1.45 | 2.03 |
| 40 | 2.24 | Cl 91% | 2.51 | 1.68 | 1.93 | 2.04 |
| 41 | 2.28 | Cl 79% | 1.75 | 2.43 | 1.19 | 1.79 |
| 42 | 2.31 | Cl 94% | 2.17 | 3.04 | 1.89 | 2.37 |
| 43 | 2.33 | Cl 97% | 0.67 | 2.68 | 2.41 | 1.92 |
| 44 | 2.44 | Cl 82% | 0.73 | 0.84 | 0.92 | 0.83 |
| 45 | 2.46 | Cl 79% | 1.95 | 2.21 | 1.77 | 1.98 |
| 46 | 2.50 | Cl 84% | 2.27 | 2.69 | 1.85 | 2.27 |
| 47 | 2.55 | Cl 72% | 1.60 | 1.65 | 1.33 | 1.52 |
| 48 | 2.60 | Cl 83% | 2.32 | 2.03 | 1.22 | 1.86 |
| 49 | 2.62 | Cl 57% | 1.90 | 1.49 | 1.26 | 1.55 |
| 50 | 2.67 | Cl 89% | 1.44 | 0.81 | 1.58 | 1.28 |
| 51 | 2.78 | Cl 87% | 1.99 | 1.79 | 2.05 | 1.94 |
| 52 | 2.88 | Cl 90% | 1.44 | 1.43 | 1.69 | 1.52 |
| 53 | 2.93 | Cl 90% | 0.16 | 1.06 | 1.24 | 0.82 |
| 54 | 2.97 | Cl 70% | 1.35 | 1.49 | 0.92 | 1.25 |
| 55 | 3.03 | Cl 90% | 1.41 | 1.79 | 1.35 | 1.52 |
| 56 | 3.05 | Cl 92% | 1.19 | 1.57 | 1.52 | 1.43 |
| 57 | 3.17 | Cl 94% | 1.43 | 1.20 | 0.97 | 1.20 |
| 58 | 3.20 | Cl 97% | 2.23 | 2.39 | 1.14 | 1.92 |
| 59 | 3.30 | Cl 93% | 1.06 | 1.56 | 0.56 | 1.06 |
| 60 | 3.41 | Cl 92% | 0.72 | 1.62 | 0.76 | 1.03 |
| 61 | 3.44 | Cl 94% | 1.77 | 1.88 | 0.66 | 1.44 |
| 62 | 3.53 | Cl 97% | 1.20 | 1.46 | 0.78 | 1.14 |
| 63 | 3.55 | Cl 97% | 1.30 | 1.60 | 1.13 | 1.34 |
| 64 | 3.61 | Cl 89% | 0.78 | 0.62 | 0.92 | 0.77 |
| 65 | 3.63 | Cl 92% | 1.31 | 1.50 | 1.60 | 1.47 |
| 66 | 3.68 | Cl 93% | 1.53 | 1.76 | 1.47 | 1.58 |
| 67 | 3.80 | Cl 95% | 0.99 | 1.58 | 0.85 | 1.14 |
| 68 | 3.90 | Cl 95% | 0.91 | 1.22 | 1.04 | 1.06 |
| 69 | 4.00 | Cl 93% | 2.04 | 1.10 | 0.92 | 1.36 |
| 70 | 4.08 | Cl 97% | 1.53 | 1.61 | 0.84 | 1.33 |
| 71 | 4.13 | Cl 98% | 0.40 | 0.55 | 1.45 | 0.80 |
| 72 | 4.23 | Cl 94% | 2.65 | 0.25 | 1.17 | 1.36 |
| 73 | 4.36 | Cl 93% | 1.00 | 0.95 | 1.38 | 1.11 |
| 74 | 4.39 | Cl 95% | 1.42 | 0.59 | 0.88 | 0.96 |
| 75 | 4.59 | Cl 97% | 1.58 | 1.31 | 0.47 | 1.12 |
| 76 | 4.68 | Cl 94% | 1.40 | 0.98 | 0.84 | 1.07 |
| 77 | 4.74 | Cl 99% | 1.15 | 0.96 | 0.96 | 1.02 |
| 78 | 4.76 | Cl 97% | 1.13 | 1.18 | 0.79 | 1.04 |
| 79 | 4.85 | Cl 98% | 1.20 | 1.03 | 0.67 | 0.97 |
| 80 | 4.93 | Cl 95% | 1.11 | 0.95 | 1.05 | 1.04 |
| 81 | 4.99 | Cl 97% | 1.15 | 0.82 | 0.93 | 0.97 |
| 82 | 5.60 | Cl 92% | 1.89 | 0.93 | 0.50 | 1.11 |
| 83 | 5.88 | Cl 93% | 1.82 | 0.63 | 0.73 | 1.06 |
| 84 | 6.69 | Cl 100% | 0.95 | 0.20 | 0.78 | 0.64 |
| 85 | 6.93 | Cl 97% | −0.37 | −0.55 | 0.45 | −0.16 |
| 86 | 7.10 | Cl 97% | 0.12 | 0.05 | 0.19 | 0.12 |
| 87 | 7.43 | Cl 95% | −0.43 | 0.08 | −0.21 | −0.18 |
| 88 | 7.68 | Cl 94% | −1.07 | 0.17 | 0.06 | −0.28 |
| 89 | 7.81 | Cl 92% | −0.67 | −0.15 | −0.06 | −0.29 |
| 90 | 7.94 | Cl 88% | −1.21 | −0.56 | 0.30 | −0.49 |
| 91 | 8.11 | Cl 88% | −0.18 | −0.08 | −0.23 | −0.16 |
| 92 | 8.25 | Cl 87% | −0.87 | 0.02 | −0.15 | −0.33 |
| 93 | 8.39 | Cl 88% | −0.64 | 0.03 | −0.28 | −0.30 |
| 94 | 8.64 | Cl 90% | −0.97 | −0.03 | −0.14 | −0.38 |
| 95 | 8.72 | Cl 90% | −0.32 | −0.10 | −0.11 | −0.17 |
| 96 | 9.09 | Cl 90% | −0.81 | −0.23 | −0.10 | −0.38 |
| 97 | 9.15 | Cl 92% | −0.50 | −0.15 | −0.09 | −0.25 |
| 98 | 9.29 | Cl 92% | −0.29 | −0.14 | −0.05 | −0.16 |
| 99 | 9.52 | Cl 95% | −0.13 | −0.06 | −0.11 | −0.10 |
| 100 | 9.57 | Cl 93% | −0.23 | −0.07 | −0.07 | −0.13 |
| 101 | 9.90 | Cl 100% | −0.30 | −0.18 | 0.10 | −0.13 |
| 102 | 10.00 | Cl 88% | 0.28 | 0.03 | 0.43 | 0.25 |
| 103 | 10.77 | Cl 75% | −0.24 | −0.17 | 0.05 | −0.12 |
| 104 | 10.97 | Cl 76% | 0.16 | −0.17 | −0.30 | −0.10 |
| 105 | 11.38 | Cl 75% | −0.22 | −0.20 | 0.06 | −0.12 |
| 106 | 16.38 | Cl 100% | −0.20 | −0.03 | 0.02 | −0.07 |
| 107 | 16.52 | Cl 100% | 0.10 | 0.03 | 0.02 | 0.05 |
| 108 | 16.61 | Cl 100% | 0.02 | 0.01 | −0.02 | 0.00 |

Over the whole mesh, with the branches numbered by frequency at each wave vector:

| Branch | Range (THz) | Mean γ | Its standard deviation | Heat capacity at 300 K (k) | Mostly |
| --- | --- | --- | --- | --- | --- |
| 1 | 0.08i to 0.57 | 1.61 | 0.89 | 0.979 | Cl 46% |
| 2 | 0.09 to 0.62 | 2.06 | 0.55 | 0.995 | Cl 41% |
| 3 | 0.17 to 0.68 | 2.09 | 0.51 | 0.999 | Cl 42% |
| 4 | 0.42 to 0.74 | 2.08 | 0.43 | 0.999 | Cl 44% |
| 5 | 0.52 to 0.79 | 2.02 | 0.48 | 0.999 | Cl 43% |
| 6 | 0.57 to 0.81 | 1.88 | 0.43 | 0.999 | Cl 42% |
| 7 | 0.66 to 0.84 | 1.76 | 0.57 | 0.999 | Cl 41% |
| 8 | 0.72 to 0.90 | 1.71 | 0.42 | 0.999 | Cl 39% |
| 9 | 0.77 to 0.93 | 1.65 | 0.45 | 0.998 | Cl 41% |
| 10 | 0.79 to 0.97 | 1.63 | 0.27 | 0.998 | Cl 40% |
| 11 | 0.86 to 1.01 | 1.65 | 0.27 | 0.998 | Cl 40% |
| 12 | 0.90 to 1.06 | 1.69 | 0.30 | 0.998 | Cl 41% |
| 13 | 0.96 to 1.08 | 1.55 | 0.35 | 0.998 | Cl 41% |
| 14 | 1.01 to 1.10 | 1.58 | 0.32 | 0.998 | Cl 43% |
| 15 | 1.05 to 1.14 | 1.58 | 0.36 | 0.997 | Cl 40% |
| 16 | 1.07 to 1.18 | 1.50 | 0.37 | 0.997 | Cl 38% |
| 17 | 1.11 to 1.23 | 1.53 | 0.43 | 0.997 | Cl 37% |
| 18 | 1.13 to 1.28 | 1.66 | 0.35 | 0.997 | Cl 45% |
| 19 | 1.17 to 1.32 | 1.73 | 0.26 | 0.997 | Cl 41% |
| 20 | 1.23 to 1.37 | 1.92 | 0.19 | 0.996 | Cl 42% |
| 21 | 1.28 to 1.42 | 1.90 | 0.19 | 0.996 | Cl 44% |
| 22 | 1.36 to 1.44 | 2.10 | 0.15 | 0.996 | Cl 64% |
| 23 | 1.41 to 1.50 | 1.94 | 0.27 | 0.995 | Cl 60% |
| 24 | 1.46 to 1.54 | 1.92 | 0.27 | 0.995 | Cl 57% |
| 25 | 1.50 to 1.62 | 1.99 | 0.22 | 0.995 | Cl 58% |
| 26 | 1.55 to 1.66 | 1.97 | 0.18 | 0.995 | Cl 61% |
| 27 | 1.58 to 1.71 | 1.91 | 0.25 | 0.994 | Cl 58% |
| 28 | 1.64 to 1.75 | 1.89 | 0.24 | 0.994 | Cl 60% |
| 29 | 1.69 to 1.79 | 2.01 | 0.19 | 0.994 | Cl 69% |
| 30 | 1.73 to 1.83 | 1.87 | 0.18 | 0.993 | Cl 69% |
| 31 | 1.76 to 1.88 | 1.88 | 0.17 | 0.993 | Cl 69% |
| 32 | 1.83 to 1.95 | 2.11 | 0.23 | 0.992 | Cl 72% |
| 33 | 1.89 to 1.97 | 2.05 | 0.24 | 0.992 | Cl 76% |
| 34 | 1.94 to 2.03 | 1.83 | 0.17 | 0.992 | Cl 78% |
| 35 | 1.97 to 2.08 | 1.84 | 0.19 | 0.991 | Cl 79% |
| 36 | 2.04 to 2.13 | 1.82 | 0.21 | 0.991 | Cl 79% |
| 37 | 2.08 to 2.18 | 1.76 | 0.20 | 0.990 | Cl 80% |
| 38 | 2.13 to 2.25 | 1.83 | 0.21 | 0.990 | Cl 82% |
| 39 | 2.19 to 2.29 | 1.85 | 0.18 | 0.989 | Cl 82% |
| 40 | 2.23 to 2.32 | 1.89 | 0.16 | 0.989 | Cl 84% |
| 41 | 2.27 to 2.36 | 1.92 | 0.17 | 0.989 | Cl 88% |
| 42 | 2.31 to 2.42 | 1.89 | 0.18 | 0.988 | Cl 85% |
| 43 | 2.35 to 2.46 | 1.93 | 0.23 | 0.988 | Cl 85% |
| 44 | 2.41 to 2.49 | 1.86 | 0.29 | 0.987 | Cl 87% |
| 45 | 2.44 to 2.54 | 1.63 | 0.20 | 0.987 | Cl 83% |
| 46 | 2.48 to 2.60 | 1.71 | 0.20 | 0.986 | Cl 84% |
| 47 | 2.53 to 2.63 | 1.62 | 0.18 | 0.986 | Cl 82% |
| 48 | 2.59 to 2.67 | 1.70 | 0.19 | 0.985 | Cl 84% |
| 49 | 2.62 to 2.74 | 1.67 | 0.20 | 0.985 | Cl 82% |
| 50 | 2.67 to 2.80 | 1.92 | 0.35 | 0.984 | Cl 89% |
| 51 | 2.73 to 2.88 | 1.55 | 0.27 | 0.983 | Cl 86% |
| 52 | 2.80 to 2.92 | 1.41 | 0.21 | 0.983 | Cl 85% |
| 53 | 2.88 to 2.98 | 1.40 | 0.17 | 0.982 | Cl 88% |
| 54 | 2.92 to 3.03 | 1.51 | 0.23 | 0.981 | Cl 90% |
| 55 | 2.99 to 3.07 | 1.67 | 0.20 | 0.981 | Cl 91% |
| 56 | 3.04 to 3.13 | 1.46 | 0.17 | 0.980 | Cl 91% |
| 57 | 3.12 to 3.22 | 1.41 | 0.19 | 0.979 | Cl 90% |
| 58 | 3.18 to 3.34 | 1.49 | 0.16 | 0.978 | Cl 94% |
| 59 | 3.30 to 3.41 | 1.07 | 0.14 | 0.976 | Cl 93% |
| 60 | 3.35 to 3.51 | 1.16 | 0.14 | 0.975 | Cl 94% |
| 61 | 3.43 to 3.60 | 1.26 | 0.19 | 0.974 | Cl 93% |
| 62 | 3.49 to 3.63 | 1.29 | 0.25 | 0.973 | Cl 94% |
| 63 | 3.55 to 3.67 | 1.37 | 0.13 | 0.973 | Cl 94% |
| 64 | 3.60 to 3.74 | 1.16 | 0.18 | 0.972 | Cl 91% |
| 65 | 3.63 to 3.80 | 1.43 | 0.39 | 0.971 | Cl 93% |
| 66 | 3.68 to 3.93 | 1.10 | 0.21 | 0.970 | Cl 93% |
| 67 | 3.79 to 4.07 | 1.06 | 0.09 | 0.968 | Cl 93% |
| 68 | 3.83 to 4.12 | 1.02 | 0.13 | 0.967 | Cl 93% |
| 69 | 3.97 to 4.15 | 1.05 | 0.20 | 0.965 | Cl 95% |
| 70 | 4.08 to 4.28 | 1.05 | 0.15 | 0.964 | Cl 95% |
| 71 | 4.11 to 4.33 | 1.05 | 0.15 | 0.963 | Cl 95% |
| 72 | 4.23 to 4.37 | 1.16 | 0.10 | 0.961 | Cl 93% |
| 73 | 4.35 to 4.49 | 1.13 | 0.09 | 0.960 | Cl 94% |
| 74 | 4.38 to 4.58 | 1.08 | 0.10 | 0.958 | Cl 94% |
| 75 | 4.54 to 4.63 | 1.05 | 0.05 | 0.956 | Cl 96% |
| 76 | 4.60 to 4.70 | 1.06 | 0.07 | 0.955 | Cl 96% |
| 77 | 4.66 to 4.76 | 1.05 | 0.07 | 0.954 | Cl 96% |
| 78 | 4.75 to 4.80 | 1.07 | 0.06 | 0.953 | Cl 97% |
| 79 | 4.83 to 4.89 | 1.10 | 0.07 | 0.951 | Cl 98% |
| 80 | 4.93 to 5.11 | 0.96 | 0.05 | 0.948 | Cl 95% |
| 81 | 4.99 to 5.33 | 1.04 | 0.08 | 0.946 | Cl 95% |
| 82 | 5.49 to 5.71 | 1.07 | 0.03 | 0.936 | Cl 93% |
| 83 | 5.70 to 5.93 | 1.05 | 0.02 | 0.931 | Cl 93% |
| 84 | 6.53 to 6.68 | 0.34 | 0.14 | 0.913 | Cl 100% |
| 85 | 6.92 to 7.21 | −0.30 | 0.10 | 0.900 | Cl 95% |
| 86 | 7.11 to 7.47 | −0.09 | 0.14 | 0.894 | Cl 95% |
| 87 | 7.44 to 7.59 | −0.27 | 0.07 | 0.888 | Cl 93% |
| 88 | 7.66 to 7.78 | −0.29 | 0.04 | 0.882 | Cl 92% |
| 89 | 7.79 to 7.89 | −0.37 | 0.05 | 0.878 | Cl 90% |
| 90 | 7.87 to 8.03 | −0.43 | 0.06 | 0.875 | Cl 89% |
| 91 | 8.10 to 8.23 | −0.20 | 0.05 | 0.870 | Cl 88% |
| 92 | 8.17 to 8.34 | −0.27 | 0.04 | 0.866 | Cl 88% |
| 93 | 8.29 to 8.52 | −0.26 | 0.03 | 0.863 | Cl 88% |
| 94 | 8.64 to 8.78 | −0.25 | 0.09 | 0.853 | Cl 89% |
| 95 | 8.72 to 9.01 | −0.26 | 0.08 | 0.848 | Cl 89% |
| 96 | 9.06 to 9.18 | −0.32 | 0.06 | 0.840 | Cl 90% |
| 97 | 9.15 to 9.31 | −0.27 | 0.04 | 0.837 | Cl 92% |
| 98 | 9.25 to 9.38 | −0.19 | 0.04 | 0.834 | Cl 94% |
| 99 | 9.38 to 9.52 | −0.13 | 0.03 | 0.829 | Cl 94% |
| 100 | 9.44 to 9.58 | −0.12 | 0.03 | 0.827 | Cl 93% |
| 101 | 9.86 to 9.90 | −0.12 | 0.01 | 0.816 | Cl 99% |
| 102 | 9.95 to 10.04 | 0.24 | 0.01 | 0.812 | Cl 88% |
| 103 | 10.78 to 10.89 | −0.11 | 0.01 | 0.783 | Cl 76% |
| 104 | 10.97 to 11.08 | −0.07 | 0.02 | 0.777 | Cl 76% |
| 105 | 11.38 to 11.47 | −0.12 | 0.00 | 0.763 | Cl 75% |
| 106 | 16.38 to 16.39 | −0.07 | 0.00 | 0.581 | Cl 100% |
| 107 | 16.51 to 16.52 | 0.04 | 0.00 | 0.576 | Cl 100% |
| 108 | 16.61 to 16.61 | 0.01 | 0.00 | 0.573 | Cl 100% |

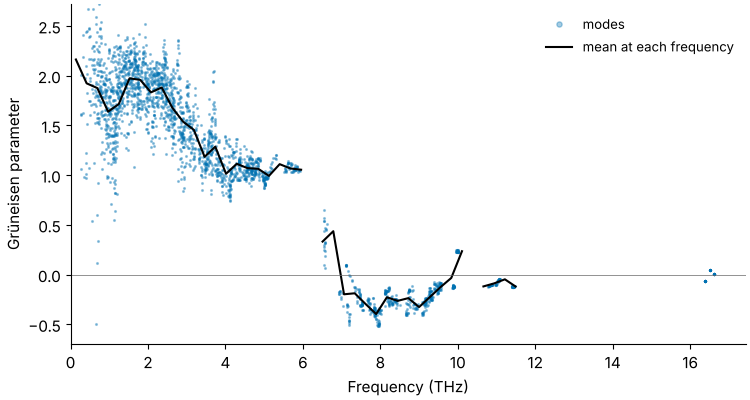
The volume Grüneisen parameters of 2,500 modes of F1 picked at random from the mesh, of which 13 lie outside the plot. A positive one softens as the crystal swells. Modes with a negative one hold 16.9% of the heat capacity at 300 K.

#### Expansion to first order

Warming at a fixed cell builds up a thermal pressure, positive in compression, whose slope with temperature is Σ c·γᵢ/V over the modes, where c is a mode's heat capacity. Letting the cell yield turns that into α = S·Σ c·γ/V. At 300 K, Cv = 2.8307 k per atom and V = 28.402 Å³ per atom, so Cv/V = 1.3760 MPa/K.

| Direction | γ, weighted by heat capacity | Thermal pressure's slope (MPa/K) | α (10⁻⁶/K) |
| --- | --- | --- | --- |
| xx | 1.335 | 1.836 | 51.01 |
| yy | 1.232 | 1.695 | 57.95 |
| zz | 1.135 | 1.561 | 49.01 |
| yz | −0.061 | −0.083 | −16.85 |
| xz | 0.021 | 0.028 | 17.16 |
| xy | 0.075 | 0.103 | 12.33 |

The first three add up to a volume coefficient of 158.0×10⁻⁶/K, and the shears are engineering strains. The tensor's principal values are 36.4, 58.5, 63.1×10⁻⁶/K. Zero-point motion alone swells the static cell by 0.82% in volume. The heat capacity at constant pressure adds T·V·α·C·α, which is 0.1676 k per atom at 300 K.

| T (K) | γ = αBV/Cv | α along a (10⁻⁶/K) | along b | along c | α volume | Volume over the static one (%) | Cp (J/(K mol of atoms)) |
| --- | --- | --- | --- | --- | --- | --- | --- |
| 30 | 1.727 | 24.49 | 31.44 | 20.90 | 73.71 | 0.911 | 7.692 |
| 40 | 1.683 | 31.76 | 39.52 | 26.70 | 95.13 | 0.996 | 10.212 |
| 50 | 1.637 | 37.30 | 45.23 | 30.76 | 110.76 | 1.099 | 12.260 |
| 75 | 1.527 | 45.30 | 53.21 | 36.96 | 133.47 | 1.408 | 15.937 |
| 100 | 1.437 | 48.57 | 56.81 | 40.48 | 144.07 | 1.757 | 18.387 |
| 125 | 1.370 | 49.93 | 58.62 | 42.68 | 149.53 | 2.124 | 20.118 |
| 150 | 1.321 | 50.52 | 59.63 | 44.13 | 152.62 | 2.502 | 21.387 |
| 200 | 1.260 | 50.91 | 60.62 | 45.81 | 155.74 | 3.274 | 23.088 |
| 250 | 1.226 | 51.00 | 61.07 | 46.70 | 157.19 | 4.057 | 24.170 |
| 300 | 1.205 | 51.01 | 61.31 | 47.22 | 157.97 | 4.845 | 24.929 |
| 350 | 1.191 | 51.01 | 61.45 | 47.54 | 158.45 | 5.636 | 25.508 |

Under 30 K the mesh is too coarse for the few modes that count. By 400 K the strain from warming has passed 1.7% in the mean or 3% in one direction, and a theory of first order gives no value.

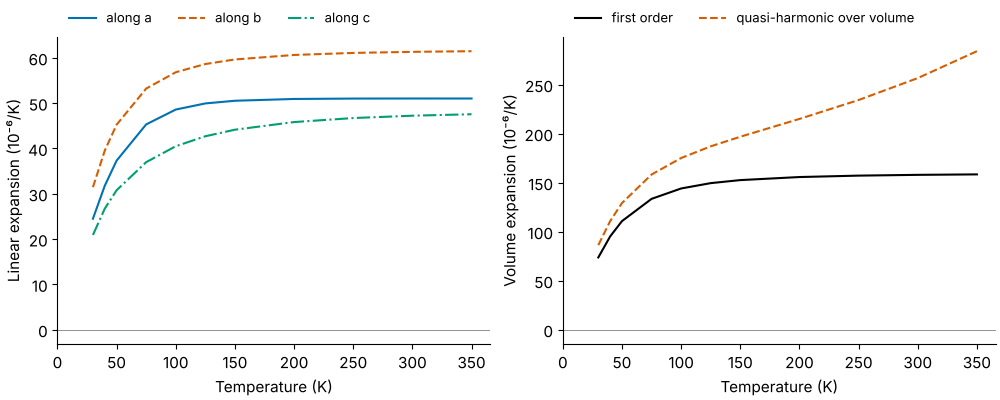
The coefficients of thermal expansion of F1, along the conventional cell's axes to first order (left) and of its volume (right). The first-order curves end before the strain from warming passes 1.7% in the mean or 3% in one direction. The quasi-harmonic curve ends where its least free energy leaves the volumes in the fit, or at 1,000 K.

#### The quasi-harmonic approximation over volume

At each of these volumes the cell's shape and the atoms were relaxed in the static potential, and the phonons were calculated again. Energies are in meV per atom, the static one being measured from the static minimum.

| Change (%) | Volume (Å³/atom) | Static energy | Static pressure (GPa) | Lowest mode (THz) | Mean (THz) | Phonons' free energy at 0 K | 300 K | 600 K | 900 K | In the fit |
| --- | --- | --- | --- | --- | --- | --- | --- | --- | --- | --- |
| −3.5 | 27.408 | 1.25 | 0.424 | 0.06i | 4.306 | 26.71 | −50.91 | −213.02 | −414.90 | yes |
| −2.0 | 27.834 | 0.39 | 0.227 | 0.06i | 4.261 | 26.43 | −52.47 | −216.10 | −419.51 | yes |
| −1.0 | 28.118 | 0.10 | 0.109 | 0.09i | 4.235 | 26.27 | −53.39 | −217.92 | −422.24 | yes |
| 0.0 | 28.402 | 0.00 | 0.000 | 0.08i | 4.210 | 26.11 | −54.30 | −219.72 | −424.93 | yes |
| 1.0 | 28.686 | 0.09 | −0.101 | 0.08i | 4.184 | 25.95 | −55.27 | −221.65 | −427.81 | yes |
| 2.0 | 28.970 | 0.35 | −0.193 | 0.09i | 4.159 | 25.80 | −56.24 | −223.57 | −430.70 | yes |
| 3.5 | 29.396 | 1.03 | −0.315 | 0.08i | 4.122 | 25.57 | −57.70 | −226.46 | −435.02 | yes |
| 5.0 | 29.822 | 2.01 | −0.420 | 0.10i | 4.089 | 25.37 | −59.09 | −229.23 | −439.16 | yes |
| 7.0 | 30.390 | 3.71 | −0.537 | 0.12i | 4.050 | 25.12 | −60.83 | −232.68 | −444.32 | yes |
| 9.5 | 31.100 | 6.35 | −0.647 | 0.14i | 4.004 | 24.84 | −63.06 | −237.11 | −450.97 | yes |

Modes that are imaginary or under 0.1 THz are left out of the sums, and take their entropy with them. So the fit uses the longest run of volumes round the static one in which a real lowest mode keeps a third of its frequency, the share that is left out changes by under 0.05%, the cell relaxed, and the results lie on smooth curves.

The static energy is fitted by a third-order Birch–Murnaghan curve, which gives the calculated pressures within 0.01 GPa, and the phonons' free energy by a parabola, which misses it at 300 K by at most 0.059 meV per atom. Their sum F is least at the equilibrium volume. There B = V·∂²F/∂V², α = (∂s/∂V)/B with s the entropy, and Cp = Cv + T·V·B·α².

| T (K) | Volume (Å³/atom) | B (GPa) | α volume (10⁻⁶/K) | The same to first order | Cp (J/(K mol of atoms)) |
| --- | --- | --- | --- | --- | --- |
| 0 | 28.6473 | 10.1 | 0.0 | 0.0 | 0.000 |
| 50 | 28.7424 | 9.7 | 129.2 | 110.8 | 12.438 |
| 75 | 28.8467 | 9.4 | 158.3 | 133.5 | 16.126 |
| 100 | 28.9676 | 9.1 | 175.2 | 144.1 | 18.594 |
| 125 | 29.0996 | 8.8 | 187.0 | 149.5 | 20.359 |
| 150 | 29.2390 | 8.5 | 196.9 | 152.6 | 21.677 |
| 200 | 29.5417 | 7.8 | 215.0 | 155.7 | 23.528 |
| 250 | 29.8759 | 7.2 | 234.3 | 157.2 | 24.832 |
| 300 | 30.2442 | 6.5 | 256.7 | 158.0 | 25.905 |
| 350 | 30.6550 | 5.8 | 284.1 | 158.4 | 26.921 |

By 400 K the least free energy has left the volumes in the fit, and no value is given.

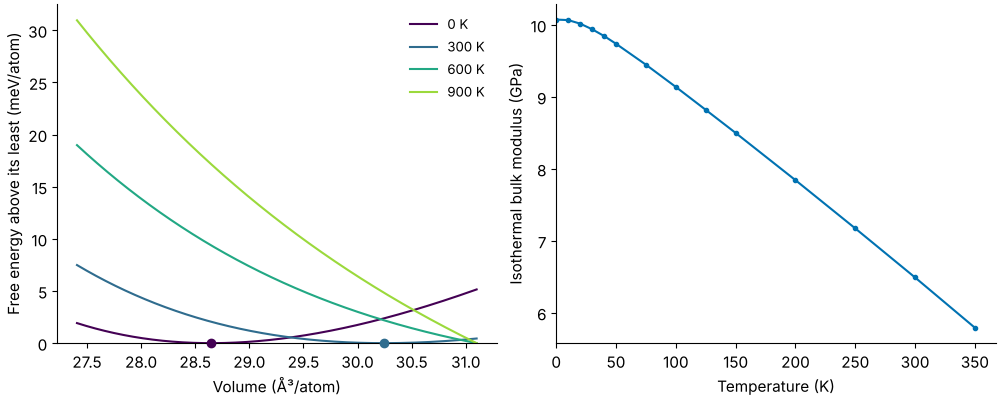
The fitted quasi-harmonic free energy of F1 against volume, each curve measured from its own lowest value, with a dot on each minimum that lies inside the range (left). The bulk modulus is the curvature at the minimum (right).

#### Error bars

The first-order calculation was repeated with a supercell of 612 atoms, a mesh of 8×6×4 and strains of ±1.0%. Its lowest mode is 0.12i THz. At 300 K the two runs give the following.

| Run | α along a (10⁻⁶/K) | along b | along c | α volume | γ = αBV/Cv | Static B (GPa) | Cp (J/(K mol of atoms)) | Entropy (J/(K mol of atoms)) |
| --- | --- | --- | --- | --- | --- | --- | --- | --- |
| Main | 51.01 | 61.31 | 47.22 | 157.97 | 1.20 | 10.49 | 24.93 | 43.93 |
| Repeated | 55.64 | 68.92 | 44.66 | 166.12 | 1.26 | 10.46 | 25.08 | 43.95 |

The fit over volume was repeated without an outer volume.

| Fit | B (GPa) | α volume (10⁻⁶/K) |
| --- | --- | --- |
| All volumes | 6.49 | 256.69 |
| Without the smallest | 6.40 | 260.55 |
| Without the largest | 6.55 | 254.94 |

| Value | Source | Arithmetic | Change |
| --- | --- | --- | --- |
| Volume expansion, first order (10⁻⁶/K) | supercell, mesh and strain | 166.12 − 157.97 | 8.15 |
| Volume expansion, first order (10⁻⁶/K) | the two theories | 256.69 − 157.97 | 98.72 |
| Volume expansion, quasi-harmonic over volume (10⁻⁶/K) | the two theories | 157.97 − 256.69 | −98.72 |
| Volume expansion, quasi-harmonic over volume (10⁻⁶/K) | the fit's range | 260.55 − 256.69 | 3.86 |
| Grüneisen parameter, αBV/Cv | supercell, mesh and strain | 1.26 − 1.20 | 0.06 |
| Grüneisen parameter, αBV/Cv | the two theories | 98.72 × 0.0076, which is BV/Cv in 10⁶ K | 0.75 |
| Cp (J/(K mol of atoms)) | supercell, mesh and strain | 25.08 − 24.93 | 0.15 |
| Cp (J/(K mol of atoms)) | the expansion's bar | 2 × 99.06/157.97 × 1.39, which is Cp − Cv | 1.74 |
| Vibrational entropy (J/(K mol of atoms)) | supercell, mesh and strain | 43.95 − 43.93 | 0.02 |
| Static bulk modulus (GPa) | supercell, mesh and strain | 10.46 − 10.49 | −0.03 |
| Bulk modulus, quasi-harmonic over volume (GPa) | the fit's range | 6.40 − 6.49 | −0.09 |

A value's bar is the root of the sum of the squares of its changes, and at least one in the last place that is printed.

### The polymorph's values

| At 300 K | Value | Error bar | The bar covers |
| --- | --- | --- | --- |
| Volume expansion, first order (10⁻⁶/K) | 158.0 | ±99.1 | supercell, mesh and strain; the two theories |
| Volume expansion, quasi-harmonic over volume (10⁻⁶/K) | 256.7 | ±98.8 | the two theories; the fit's range |
| Grüneisen parameter, αBV/Cv | 1.20 | ±0.75 | supercell, mesh and strain; the two theories |
| Cp (J/(K mol of atoms)) | 24.93 | ±1.75 | supercell, mesh and strain; the expansion's bar |
| Vibrational entropy (J/(K mol of atoms)) | 43.93 | ±0.02 | supercell, mesh and strain |
| Static bulk modulus (GPa) | 10.5 | ±0.1 | supercell, mesh and strain |
| Bulk modulus, quasi-harmonic over volume (GPa) | 6.5 | ±0.1 | the fit's range |
| Cp (J/(g K)) | 0.340 | ±0.024 | supercell, mesh and strain; the expansion's bar |
| Debye temperature of the hot limit, from the mean square frequency (K) | 340 | not calculated | nothing |

The linear expansion of F1 at 300 K, to first order and in 10⁻⁶/K, is:

| Run | Along a | Along b | Along c | Least principal value | Middle | Greatest |
| --- | --- | --- | --- | --- | --- | --- |
| Main | 51.0 | 61.3 | 47.2 | 36.4 | 58.5 | 63.1 |
| Repeated with other settings | 55.6 | 68.9 | 44.7 | 38.4 | 58.8 | 68.9 |

As a test, six supercells were drawn from the harmonic phonons' own distribution of displacements, with zero-point motion. This is the rms force that the harmonic constants miss in them, as a share of the whole, at the first of 100, 300 and 600 K where it passes 40%. The test's supercell is smaller than the phonons', and has harmonic constants of its own. A large share need not shift an element's mean frequency much.

| T (K) | All atoms of F1 | Cl | Hg | Bi |
| --- | --- | --- | --- | --- |
| 300 | 66% | 74% | 40% | 33% |

No bar covers anharmonicity beyond the quasi-harmonic level or the functional's error. With the force constants interpolated between the supercell's own wave vectors, F1 has imaginary modes down to 0.11i THz, which are left out of any sum that meets them. At q = (1/8, 1/8, 1/8) in the conventional cell's reciprocal axes, interpolation gives 0.11i THz, and a supercell that holds that wave vector gives 0.16 THz. So that mode is an artefact of the interpolation. The potential has no spins, so magnetic order, its heat capacity and its coupling to the lattice are left out. In F1 66% of the rms force at 300 K isn't harmonic, so its values at that temperature and above are rough. No separate long-range electric term is added to the phonons, so the splitting of longitudinal from transverse optical modes is missing at Γ and rough near it. Values above room temperature assume that the phase survives.

## Powder patterns and thermal motion of polymorph F1

DFT here is VASP in r²SCAN+rVV10.

The phonons here are calculated in the learned interatomic potential that was used for the structure search.

A powder pattern is how a laboratory would recognise the phase. The lines' places follow from the cell by Bragg's law, λ = 2d sin θ, and their strengths from the structure factor F = Σ f·exp(−2π² g·U·g)·exp(2πi g·r), summed over the atoms. Here g is the reciprocal vector of length 1/d, r an atom's place, U its tensor of mean square displacements, and f its scattering strength. For X-rays f starts at the atomic number and falls with sin θ/λ, and for neutrons it's a fixed length, which doesn't grow with the atomic number. Both come from standard tables for neutral, natural atoms. The wavelength is set to λ = 1.5406 Å (copper Kα₁) throughout.

Polymorph F1's values are those of ordering F1-1 (P1, 36 atoms) alone. It stands for 100% of the weight at 300 K, which is its own and that of any other orderings that weren't calculated and are assigned to it. It is periodic, so disorder among the sites isn't included.

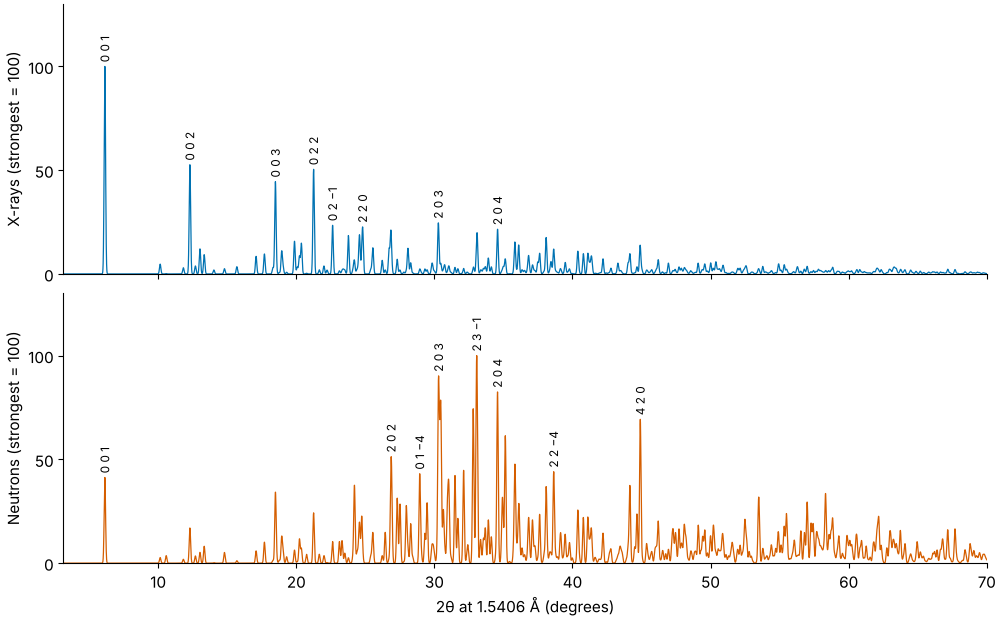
The calculated powder pattern of F1, for X-rays (top) and neutrons (bottom). Lines are given a full width of 0.12°, and some strong peaks are labelled, in the conventional cell of F1, by the reflection that adds the most at their top.

### Polymorph F1

DFT's static cell, in P1, has a = 7.995, b = 9.539 and c = 14.633 Å, with α = 75.5°, β = 84.8° and γ = 67.3°. The thermal strain comes from the learned potential's phonons in twelve strained cells. To first order it is the elastic compliance times Σ E·γ/V, where E is a mode's energy with its zero-point part, γ its Grüneisen tensor and V the volume. At 300 K that gives 1.52%, 1.87% and 1.50% along a, b and c. The cell then has a = 8.117, b = 9.718 and c = 14.852 Å, with α = 75.6°, β = 84.5° and γ = 67.1°, which is 4.9% larger in volume. The fractional coordinates are left as DFT's.

#### Thermal motion

An atom of mass m has U = Σ E·e·e*/(m·ω²), averaged over the mesh's wave vectors and summed over the branches, where E is a mode's energy with its zero-point part and e the atom's part of its eigenvector. These come from the learned potential's harmonic phonons, on a mesh of 10×8×6. A finite mesh misses a little of the longest waves' motion. At 300 K the distinct sites have the following, in Å², with B = 8π²U for the mean.

| Element and Wyckoff letter | x | y | z | Least U | Middle | Greatest | Mean U | B |
| --- | --- | --- | --- | --- | --- | --- | --- | --- |
| Cl a | 0.5048 | 0.6176 | 0.6424 | 0.0321 | 0.0638 | 0.0696 | 0.0552 | 4.36 |
| Cl a | 0.1901 | 0.2236 | 0.3588 | 0.0202 | 0.0339 | 0.0349 | 0.0297 | 2.34 |
| Cl a | 0.1321 | 0.9741 | 0.6531 | 0.0266 | 0.0457 | 0.0672 | 0.0465 | 3.67 |
| Cl a | 0.3128 | 0.0583 | 0.0237 | 0.0469 | 0.0549 | 0.1275 | 0.0764 | 6.03 |
| Cl a | 0.9916 | 0.6014 | 0.3629 | 0.0227 | 0.0260 | 0.0332 | 0.0273 | 2.15 |
| Cl a | 0.6412 | 0.3396 | 0.7800 | 0.0474 | 0.0595 | 0.0662 | 0.0577 | 4.56 |
| Cl a | 0.6061 | 0.7807 | 0.9178 | 0.0501 | 0.0659 | 0.1130 | 0.0763 | 6.03 |
| Cl a | 0.1868 | 0.7936 | 0.1841 | 0.0204 | 0.0307 | 0.0384 | 0.0298 | 2.36 |
| Cl a | 0.1136 | 0.8859 | 0.4170 | 0.0220 | 0.0257 | 0.0423 | 0.0300 | 2.37 |
| Cl a | 0.3472 | 0.3740 | 0.5222 | 0.0251 | 0.0375 | 0.0460 | 0.0362 | 2.86 |
| Cl a | 0.8888 | 0.3724 | 0.9707 | 0.0256 | 0.0544 | 0.0845 | 0.0549 | 4.33 |
| Cl a | 0.5782 | 0.5017 | 0.1358 | 0.0236 | 0.0302 | 0.0416 | 0.0318 | 2.51 |
| Cl a | 0.9860 | 0.1615 | 0.1880 | 0.0227 | 0.0240 | 0.0381 | 0.0282 | 2.23 |
| Cl a | 0.4097 | 0.7130 | 0.8916 | 0.0568 | 0.0889 | 0.1768 | 0.1075 | 8.49 |
| Cl a | 0.9118 | 0.6814 | 0.5956 | 0.0339 | 0.0385 | 0.0666 | 0.0463 | 3.66 |
| Cl a | 0.6979 | 0.2135 | 0.3731 | 0.0211 | 0.0360 | 0.0522 | 0.0365 | 2.88 |
| Cl a | 0.6001 | 0.0022 | 0.6847 | 0.0339 | 0.0531 | 0.1255 | 0.0709 | 5.60 |
| Cl a | 0.5203 | 0.1603 | 0.1860 | 0.0208 | 0.0231 | 0.0419 | 0.0286 | 2.26 |
| Cl a | 0.5119 | 0.6031 | 0.3601 | 0.0212 | 0.0267 | 0.0360 | 0.0280 | 2.21 |
| Cl a | 0.1200 | 0.2966 | 0.7592 | 0.0308 | 0.0564 | 0.0923 | 0.0598 | 4.72 |
| Cl a | 0.8616 | 0.9133 | 0.9901 | 0.0482 | 0.0832 | 0.1111 | 0.0809 | 6.38 |
| Cl a | 0.6989 | 0.7896 | 0.1776 | 0.0216 | 0.0367 | 0.0481 | 0.0355 | 2.80 |
| Cl a | 0.5735 | 0.8954 | 0.4186 | 0.0231 | 0.0271 | 0.0460 | 0.0321 | 2.53 |
| Cl a | 0.8512 | 0.3617 | 0.5323 | 0.0297 | 0.0358 | 0.0528 | 0.0394 | 3.11 |
| Cl a | 0.0924 | 0.6389 | 0.8279 | 0.0318 | 0.0501 | 0.0979 | 0.0599 | 4.73 |
| Cl a | 0.1030 | 0.4924 | 0.1336 | 0.0239 | 0.0332 | 0.0397 | 0.0323 | 2.55 |
| Cl a | 0.4228 | 0.2028 | 0.9438 | 0.0541 | 0.0961 | 0.1993 | 0.1165 | 9.20 |
| Cl a | 0.9387 | 0.0352 | 0.8749 | 0.0468 | 0.0778 | 0.1257 | 0.0834 | 6.59 |
| Hg a | 0.2324 | 0.1783 | 0.5875 | 0.0268 | 0.0380 | 0.0473 | 0.0374 | 2.95 |
| Hg a | 0.2052 | 0.6454 | 0.6296 | 0.0323 | 0.0427 | 0.0500 | 0.0416 | 3.29 |
| Hg a | 0.7295 | 0.1800 | 0.6111 | 0.0311 | 0.0426 | 0.0534 | 0.0424 | 3.35 |
| Bi a | 0.8244 | 0.4928 | 0.2587 | 0.0182 | 0.0194 | 0.0486 | 0.0287 | 2.27 |
| Bi a | 0.8623 | 0.5209 | 0.8061 | 0.0251 | 0.0334 | 0.0449 | 0.0345 | 2.72 |
| Bi a | 0.3253 | 0.9796 | 0.2841 | 0.0178 | 0.0228 | 0.0326 | 0.0244 | 1.93 |
| Bi a | 0.3200 | 0.4959 | 0.2631 | 0.0182 | 0.0219 | 0.0353 | 0.0251 | 1.98 |
| Bi a | 0.8191 | 0.9808 | 0.2939 | 0.0180 | 0.0195 | 0.0365 | 0.0247 | 1.95 |

| T (K) | Mean U of Cl | Mean U of Hg | Mean U of Bi |
| --- | --- | --- | --- |
| 0 | 0.0054 | 0.0024 | 0.0018 |
| 100 | 0.0180 | 0.0137 | 0.0093 |
| 200 | 0.0345 | 0.0270 | 0.0184 |
| 300 | 0.0513 | 0.0405 | 0.0275 |
| 400 | 0.0682 | 0.0539 | 0.0366 |
| 600 | 0.1021 | 0.0808 | 0.0549 |
| 900 | 0.1530 | 0.1212 | 0.0823 |

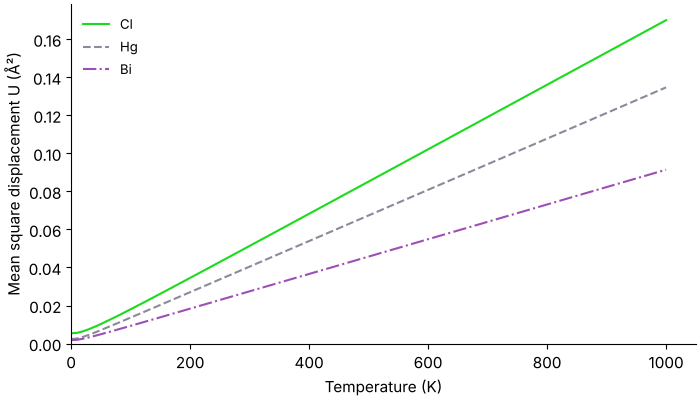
The harmonic mean square displacement along one direction in F1, averaged over directions and over each element's atoms. What remains at 0 K is zero-point motion.

#### The strongest X-ray line, worked through

For 0 0 1, d = 14.3854 Å, so 2θ = 6.14° and sin θ/λ = 0.0348 per Å. Each element's sum is over its atoms in the calculated cell of 36, and holds their phases and thermal factors.

| Element | f (electrons) | Sum, real part | Imaginary part |
| --- | --- | --- | --- |
| Cl | 16.76 | 1.150 | 0.622 |
| Hg | 79.44 | −2.295 | −1.885 |
| Bi | 82.34 | −0.276 | 2.984 |

Adding f times each sum gives |F| = 214.1 electrons. The line's strength is |F|² times the number of equivalent reflections, 2, times the Lorentz and polarisation factor (1 + cos²2θ)/(sin²θ·cos θ) = 694.5. Neutrons have the same form without the factor 1 + cos²2θ.

#### Lines

From 2θ = 3.1° to 70°, 617 distinct reflections reach 1% of the strongest for X-rays or for neutrons. These are the 150 strongest. Reflections that overlap are listed apart.

| h k l | d (Å) | 2θ (°) | Equivalents | X-ray F (electrons) | X-ray strength (strongest = 100) | Neutron F (fm) | Neutron strength (strongest = 100) |
| --- | --- | --- | --- | --- | --- | --- | --- |
| 0 0 1 | 14.3854 | 6.14 | 2 | 214.1 | 100.0 | 21.8 | 61.0 |
| 0 0 2 | 7.1927 | 12.30 | 2 | 312.0 | 52.4 | 27.8 | 24.9 |
| 0 1 −1 | 6.7915 | 13.03 | 2 | 158.8 | 12.1 | 16.4 | 7.7 |
| 1 0 1 | 6.6356 | 13.33 | 2 | 141.4 | 9.1 | 20.4 | 11.5 |
| 0 1 −2 | 5.0092 | 17.69 | 2 | 193.7 | 9.6 | 30.8 | 14.9 |
| 0 0 3 | 4.7951 | 18.49 | 2 | 434.1 | 44.1 | 58.1 | 48.8 |
| 0 1 3 | 4.6811 | 18.94 | 2 | 219.2 | 10.7 | 36.3 | 18.1 |
| 0 2 1 | 4.4646 | 19.87 | 2 | 279.2 | 15.7 | 27.3 | 9.3 |
| 1 2 2 | 4.3859 | 20.23 | 2 | 152.5 | 4.5 | 36.5 | 16.1 |
| 0 2 0 | 4.3566 | 20.37 | 2 | 276.7 | 14.7 | 29.4 | 10.3 |
| 0 2 2 | 4.1771 | 21.25 | 2 | 535.8 | 50.4 | 57.1 | 35.8 |
| 0 2 −1 | 3.9262 | 22.63 | 2 | 390.0 | 23.4 | 39.7 | 15.4 |
| 0 1 −3 | 3.8436 | 23.12 | 2 | 101.6 | 1.5 | 40.5 | 15.4 |
| 1 2 3 | 3.8126 | 23.31 | 2 | 103.0 | 1.5 | 41.6 | 16.0 |
| 2 0 0 | 3.7396 | 23.77 | 2 | 364.7 | 18.5 | 20.8 | 3.8 |
| 0 2 3 | 3.6730 | 24.21 | 2 | 183.4 | 4.5 | 79.8 | 54.5 |
| 2 0 1 | 3.6192 | 24.58 | 2 | 375.5 | 18.3 | 48.5 | 19.5 |
| 0 0 4 | 3.5963 | 24.74 | 2 | 222.7 | 6.3 | 62.4 | 31.9 |
| 2 2 0 | 3.5858 | 24.81 | 2 | 398.2 | 20.2 | 22.2 | 4.0 |
| 2 2 2 | 3.4835 | 25.55 | 2 | 305.2 | 11.1 | 47.8 | 17.6 |
| 2 1 −2 | 3.3683 | 26.44 | 2 | 131.9 | 1.9 | 55.1 | 21.9 |
| 2 2 −1 | 3.3342 | 26.72 | 2 | 327.7 | 11.7 | 18.8 | 2.5 |
| 2 0 −2 | 3.3182 | 26.85 | 2 | 418.7 | 18.9 | 31.5 | 7.0 |
| 2 0 2 | 3.3178 | 26.85 | 2 | 73.7 | 0.6 | 81.3 | 46.3 |
| −1 2 1 | 3.3104 | 26.91 | 2 | 163.6 | 2.9 | 72.7 | 36.9 |
| 1 −2 0 | 3.2656 | 27.29 | 2 | 146.2 | 2.2 | 38.4 | 10.0 |
| 2 1 3 | 3.2626 | 27.31 | 2 | 220.2 | 5.0 | 74.0 | 37.2 |
| 1 0 −4 | 3.2413 | 27.50 | 2 | 122.0 | 1.5 | 40.6 | 11.0 |
| 1 2 4 | 3.2398 | 27.51 | 2 | 32.2 | 0.1 | 57.3 | 22.0 |
| −1 2 2 | 3.1880 | 27.97 | 2 | 116.4 | 1.3 | 78.1 | 39.6 |
| 2 2 3 | 3.1746 | 28.09 | 2 | 354.1 | 12.3 | 37.3 | 9.0 |
| 0 2 4 | 3.1529 | 28.28 | 2 | 236.3 | 5.4 | 66.5 | 28.1 |
| 0 1 −4 | 3.0832 | 28.94 | 2 | 59.7 | 0.3 | 94.9 | 54.8 |
| 2 −1 0 | 3.0445 | 29.31 | 2 | 163.6 | 2.4 | 59.4 | 21.0 |
| −2 1 1 | 3.0284 | 29.47 | 2 | 150.4 | 2.0 | 85.4 | 42.8 |
| 2 0 −3 | 2.9491 | 30.28 | 2 | 303.6 | 7.7 | 73.5 | 30.2 |
| 2 0 3 | 2.9487 | 30.29 | 2 | 426.4 | 15.1 | 105.5 | 62.2 |
| −1 2 3 | 2.9463 | 30.31 | 2 | 151.9 | 1.9 | 70.9 | 28.0 |
| 0 1 5 | 2.9412 | 30.37 | 2 | 26.0 | 0.1 | 75.9 | 32.0 |
| 2 1 −3 | 2.9365 | 30.42 | 2 | 134.9 | 1.5 | 72.9 | 29.4 |
| 2 −1 1 | 2.9310 | 30.47 | 2 | 223.6 | 4.1 | 127.6 | 89.8 |
| 2 3 2 | 2.9147 | 30.65 | 2 | 92.6 | 0.7 | 81.1 | 35.9 |
| −2 1 2 | 2.8885 | 30.93 | 2 | 94.5 | 0.7 | 77.1 | 31.9 |
| 2 3 0 | 2.8817 | 31.01 | 2 | 128.5 | 1.3 | 71.7 | 27.5 |
| 0 0 5 | 2.8771 | 31.06 | 2 | 193.0 | 2.9 | 80.4 | 34.4 |
| 2 1 4 | 2.8386 | 31.49 | 2 | 203.5 | 3.2 | 109.7 | 62.4 |
| 2 2 4 | 2.8205 | 31.70 | 2 | 182.5 | 2.5 | 78.9 | 31.9 |
| 0 3 3 | 2.7847 | 32.12 | 2 | 189.9 | 2.6 | 115.0 | 66.1 |
| 1 2 5 | 2.7585 | 32.43 | 2 | 70.2 | 0.4 | 47.0 | 10.8 |
| 0 3 −1 | 2.7276 | 32.81 | 2 | 159.0 | 1.8 | 144.2 | 100.0 |
| 2 3 −1 | 2.7089 | 33.04 | 2 | 292.1 | 5.9 | 142.4 | 96.2 |
| 0 2 5 | 2.7043 | 33.10 | 2 | 487.7 | 16.4 | 126.7 | 75.9 |
| 1 0 −5 | 2.6854 | 33.34 | 2 | 129.5 | 1.1 | 55.8 | 14.5 |
| 3 2 1 | 2.6590 | 33.68 | 2 | 186.9 | 2.3 | 65.3 | 19.5 |
| 2 2 −3 | 2.6416 | 33.91 | 2 | 317.7 | 6.6 | 79.8 | 28.8 |
| −1 1 5 | 2.6255 | 34.12 | 2 | 230.0 | 3.4 | 64.7 | 18.7 |
| 3 2 2 | 2.5942 | 34.55 | 2 | 175.1 | 1.9 | 63.2 | 17.4 |
| 2 0 −4 | 2.5924 | 34.57 | 2 | 256.7 | 4.1 | 89.1 | 34.6 |
| 2 0 4 | 2.5920 | 34.58 | 2 | 502.8 | 15.8 | 128.6 | 72.2 |
| 0 3 4 | 2.5670 | 34.92 | 2 | 116.3 | 0.8 | 96.1 | 39.5 |
| 0 1 −5 | 2.5619 | 35.00 | 2 | 225.1 | 3.1 | 53.5 | 12.2 |
| 2 1 −4 | 2.5526 | 35.13 | 2 | 312.1 | 5.9 | 117.4 | 58.4 |
| 2 3 4 | 2.5511 | 35.15 | 2 | 151.8 | 1.4 | 89.4 | 33.8 |
| 0 2 −4 | 2.5046 | 35.82 | 2 | 502.8 | 14.6 | 121.9 | 60.7 |
| 0 3 −2 | 2.5005 | 35.88 | 2 | 145.3 | 1.2 | 60.9 | 15.1 |
| 3 0 0 | 2.4931 | 35.99 | 2 | 157.8 | 1.4 | 49.2 | 9.8 |
| 2 2 5 | 2.4857 | 36.11 | 2 | 438.1 | 10.9 | 89.1 | 32.0 |
| 2 −1 3 | 2.4813 | 36.17 | 2 | 30.2 | 0.1 | 56.4 | 12.8 |
| 2 1 5 | 2.4699 | 36.34 | 2 | 189.2 | 2.0 | 51.9 | 10.7 |
| −2 2 1 | 2.4391 | 36.82 | 2 | 386.1 | 8.1 | 86.3 | 28.9 |
| −2 1 4 | 2.4219 | 37.09 | 2 | 152.0 | 1.2 | 60.4 | 14.0 |
| 2 −2 0 | 2.4210 | 37.11 | 2 | 230.1 | 2.8 | 64.9 | 16.1 |
| −2 2 2 | 2.3889 | 37.62 | 2 | 430.5 | 9.6 | 91.8 | 31.5 |
| 2 4 2 | 2.3613 | 38.08 | 2 | 398.7 | 8.0 | 77.5 | 22.0 |
| 2 4 1 | 2.3600 | 38.10 | 2 | 442.1 | 9.9 | 94.0 | 32.3 |
| 2 2 −4 | 2.3282 | 38.64 | 2 | 453.9 | 10.1 | 127.6 | 58.0 |
| 2 4 3 | 2.3014 | 39.11 | 2 | 203.8 | 2.0 | 65.5 | 14.9 |
| 2 4 0 | 2.2977 | 39.18 | 2 | 152.8 | 1.1 | 57.9 | 11.6 |
| 2 0 −5 | 2.2805 | 39.48 | 2 | 299.7 | 4.2 | 57.2 | 11.2 |
| 0 3 −3 | 2.2638 | 39.79 | 2 | 213.6 | 2.1 | 64.3 | 14.0 |
| 0 4 1 | 2.2312 | 40.39 | 2 | 398.9 | 7.1 | 87.2 | 25.0 |
| 2 −2 2 | 2.2105 | 40.79 | 2 | 468.3 | 9.5 | 93.4 | 28.2 |
| 2 2 6 | 2.1945 | 41.10 | 2 | 364.0 | 5.7 | 89.2 | 25.4 |
| 0 4 3 | 2.1815 | 41.35 | 2 | 324.3 | 4.4 | 63.8 | 12.8 |
| −2 2 4 | 2.1393 | 42.21 | 2 | 424.7 | 7.3 | 83.4 | 21.2 |
| 0 1 7 | 2.1118 | 42.78 | 2 | 263.4 | 2.7 | 55.2 | 9.0 |
| 0 2 7 | 2.0498 | 44.15 | 2 | 323.2 | 3.8 | 104.8 | 30.9 |
| 2 4 −2 | 2.0492 | 44.16 | 2 | 382.6 | 5.3 | 87.5 | 21.5 |
| 4 2 1 | 2.0271 | 44.67 | 2 | 311.8 | 3.4 | 112.7 | 34.9 |
| 4 2 0 | 2.0167 | 44.91 | 2 | 532.7 | 9.9 | 189.9 | 98.4 |
| 4 2 2 | 1.9979 | 45.36 | 2 | 191.7 | 1.3 | 65.0 | 11.3 |
| 0 4 −2 | 1.9631 | 46.21 | 2 | 408.5 | 5.5 | 85.8 | 19.1 |
| −2 3 3 | 1.9242 | 47.20 | 2 | 53.1 | 0.1 | 67.3 | 11.3 |
| 2 5 1 | 1.9202 | 47.30 | 2 | 158.6 | 0.8 | 74.9 | 14.0 |
| 2 1 7 | 1.9155 | 47.43 | 2 | 254.2 | 2.0 | 63.0 | 9.9 |
| 2 5 3 | 1.9135 | 47.48 | 2 | 84.9 | 0.2 | 75.1 | 14.0 |
| 0 1 −7 | 1.9045 | 47.71 | 2 | 248.6 | 1.9 | 69.6 | 11.9 |
| 4 2 −2 | 1.8902 | 48.10 | 2 | 239.4 | 1.7 | 67.3 | 11.0 |
| 4 0 1 | 1.8542 | 49.09 | 2 | 365.1 | 3.8 | 74.5 | 13.0 |
| 3 1 6 | 1.8531 | 49.12 | 2 | 163.1 | 0.8 | 74.5 | 13.0 |
| 0 3 −5 | 1.8427 | 49.42 | 2 | 215.1 | 1.3 | 82.1 | 15.6 |
| 2 3 −5 | 1.8370 | 49.59 | 2 | 272.1 | 2.1 | 80.8 | 15.0 |
| 0 2 8 | 1.8163 | 50.19 | 2 | 300.1 | 2.4 | 97.5 | 21.5 |
| 2 −1 6 | 1.8139 | 50.26 | 2 | 154.1 | 0.6 | 70.2 | 11.1 |
| 4 4 3 | 1.7946 | 50.84 | 2 | 219.2 | 1.3 | 78.2 | 13.5 |
| −2 1 7 | 1.7708 | 51.57 | 2 | 163.8 | 0.7 | 71.3 | 11.0 |
| 3 2 7 | 1.7426 | 52.47 | 2 | 133.2 | 0.4 | 66.6 | 9.3 |
| 0 2 −7 | 1.7126 | 53.46 | 2 | 278.9 | 1.8 | 106.5 | 23.1 |
| 2 1 8 | 1.7115 | 53.50 | 2 | 28.3 | 0.0 | 82.1 | 13.7 |
| 2 3 8 | 1.7112 | 53.51 | 2 | 155.4 | 0.6 | 68.0 | 9.4 |
| 0 1 −8 | 1.6859 | 54.38 | 2 | 208.6 | 1.0 | 67.8 | 9.1 |
| −2 2 7 | 1.6763 | 54.71 | 2 | 147.5 | 0.5 | 70.2 | 9.7 |
| 2 3 −6 | 1.6654 | 55.10 | 2 | 239.3 | 1.3 | 70.4 | 9.6 |
| 4 0 4 | 1.6589 | 55.34 | 2 | 347.1 | 2.6 | 90.0 | 15.6 |
| −2 4 2 | 1.6552 | 55.47 | 2 | 170.1 | 0.6 | 73.7 | 10.4 |
| −2 4 1 | 1.6547 | 55.49 | 2 | 242.3 | 1.3 | 104.9 | 21.1 |
| 4 −1 2 | 1.6389 | 56.07 | 2 | 83.0 | 0.1 | 72.3 | 9.9 |
| −4 1 3 | 1.6264 | 56.54 | 2 | 134.0 | 0.4 | 97.9 | 17.9 |
| 2 4 8 | 1.6199 | 56.79 | 2 | 179.2 | 0.7 | 77.4 | 11.1 |
| 4 5 0 | 1.6154 | 56.96 | 2 | 233.1 | 1.1 | 84.4 | 13.1 |
| 2 4 −5 | 1.6143 | 57.00 | 2 | 76.2 | 0.1 | 92.2 | 15.6 |
| 2 6 3 | 1.6142 | 57.01 | 2 | 322.0 | 2.1 | 83.1 | 12.7 |
| 4 5 4 | 1.6074 | 57.27 | 2 | 191.1 | 0.7 | 104.9 | 20.1 |
| 2 −2 6 | 1.6039 | 57.41 | 2 | 28.4 | 0.0 | 86.2 | 13.5 |
| 2 6 1 | 1.6029 | 57.45 | 2 | 276.4 | 1.5 | 90.7 | 15.0 |
| 4 1 −5 | 1.5974 | 57.66 | 2 | 96.6 | 0.2 | 82.2 | 12.2 |
| 4 4 −3 | 1.5838 | 58.20 | 2 | 180.9 | 0.6 | 73.5 | 9.6 |
| 2 1 −8 | 1.5809 | 58.32 | 2 | 124.2 | 0.3 | 97.2 | 16.8 |
| 4 −1 3 | 1.5808 | 58.32 | 2 | 226.6 | 1.0 | 123.1 | 26.9 |
| 4 2 −5 | 1.5745 | 58.58 | 2 | 49.8 | 0.0 | 82.6 | 12.0 |
| 0 4 −5 | 1.5712 | 58.72 | 2 | 239.3 | 1.1 | 83.5 | 12.2 |
| 4 5 −1 | 1.5686 | 58.82 | 2 | 130.5 | 0.3 | 101.6 | 18.1 |
| 4 0 −5 | 1.5679 | 58.85 | 2 | 253.9 | 1.2 | 76.5 | 10.2 |
| 4 5 5 | 1.5576 | 59.28 | 2 | 172.7 | 0.6 | 95.6 | 15.8 |
| 2 1 9 | 1.5433 | 59.88 | 2 | 26.9 | 0.0 | 80.1 | 10.9 |
| −2 4 5 | 1.5387 | 60.08 | 2 | 201.5 | 0.7 | 88.9 | 13.4 |
| 0 5 −3 | 1.5287 | 60.52 | 2 | 188.7 | 0.6 | 91.6 | 14.1 |
| −4 2 1 | 1.5267 | 60.60 | 2 | 313.9 | 1.7 | 93.9 | 14.7 |
| 2 6 −1 | 1.5191 | 60.94 | 2 | 200.2 | 0.7 | 84.4 | 11.8 |
| 4 4 7 | 1.4990 | 61.84 | 2 | 224.4 | 0.9 | 74.8 | 9.1 |
| 2 6 6 | 1.4939 | 62.08 | 2 | 280.3 | 1.3 | 102.1 | 16.8 |
| 0 6 2 | 1.4917 | 62.18 | 2 | 265.3 | 1.2 | 128.5 | 26.6 |
| 0 1 10 | 1.4750 | 62.97 | 2 | 190.2 | 0.6 | 78.6 | 9.8 |
| −2 4 6 | 1.4731 | 63.05 | 2 | 268.3 | 1.2 | 88.3 | 12.3 |
| 0 4 9 | 1.4589 | 63.74 | 2 | 243.1 | 0.9 | 86.2 | 11.5 |
| 2 1 −9 | 1.4345 | 64.95 | 2 | 69.6 | 0.1 | 83.9 | 10.6 |
| 0 2 −9 | 1.3999 | 66.77 | 2 | 111.6 | 0.2 | 86.7 | 10.9 |
| 2 −4 4 | 1.3986 | 66.84 | 2 | 163.1 | 0.4 | 81.2 | 9.6 |
| 0 6 6 | 1.3924 | 67.18 | 2 | 274.2 | 1.1 | 81.2 | 9.5 |
| 4 0 7 | 1.3829 | 67.70 | 2 | 315.4 | 1.4 | 102.7 | 15.1 |

### Limits

As a test, six supercells were drawn from the harmonic phonons' own distribution of displacements, with zero-point motion. This is the rms force that the harmonic constants miss in them, as a share of the whole, at the first of 100, 300 and 600 K where it passes 40%. The test's supercell is smaller than the phonons', and has harmonic constants of its own. A large share need not shift an element's mean frequency much.

| T (K) | All atoms of F1 | Cl | Hg | Bi |
| --- | --- | --- | --- | --- |
| 300 | 66% | 74% | 40% | 33% |

Texture, absorption, anomalous scattering and diffuse scattering are left out. Each ordering is periodic, so lines that come only from its order would be weaker, broader or absent in a disordered sample. The neutron pattern is the nuclei's alone, with no magnetic lines. Neutrons are strongly absorbed by natural Hg, and that absorption is left out. With the force constants interpolated between the supercell's own wave vectors, F1 has imaginary modes down to 0.11i THz, which are left out of any sum that meets them. At q = (1/8, 1/8, 1/8) in the conventional cell's reciprocal axes, interpolation gives 0.11i THz, and a supercell that holds that wave vector gives 0.16 THz. So that mode is an artefact of the interpolation. In F1 66% of the rms force at 300 K isn't harmonic, so its values at that temperature and above are rough. No separate long-range electric term is added to the phonons, so the splitting of longitudinal from transverse optical modes is missing at Γ and rough near it.

## Local structure and the atoms' vibrations of polymorph F1

The phonons here are calculated in the learned interatomic potential that was used for the structure search.

Total scattering and X-ray absorption fine structure see distances between atoms, blurred by vibration. Neighbours tend to move together, so the blur is less than their separate motions would give. For two atoms joined by the unit vector d, the mean square relative displacement is σ² = d·U₁·d + d·U₂·d − 2⟨(d·u₁)(d·u₂)⟩, where U is an atom's own mean square displacement and the last term is summed over all the phonons with their phases.

Polymorph F1's values are those of ordering F1-1 (P1, 36 atoms) alone. It stands for 100% of the weight at 300 K, which is its own and that of any other orderings that weren't calculated and are assigned to it. It is periodic, so disorder among the sites isn't included.

### Polymorph F1

The phonons are the learned potential's, from a supercell of 1620 atoms and a mesh of 10×8×6 wave vectors. Distances are those of its static structure, with no thermal expansion.

#### Near contacts

Each row is a set of contacts that symmetry makes equal, in the first shell of its two elements. Two elements are listed if their shortest distance is within 1.25 times the larger of their nearest-neighbour distances. A shell ends at the widest gap in their distances that begins within 1.35 times the shortest. σ² is in Å². The last column is the share of the two atoms' separate motion at 300 K that their moving together removes.

| Pair | Length (Å) | In the primitive cell | σ² at 20 K | σ² at 100 K | σ² at 200 K | σ² at 300 K | σ² at 450 K | σ² at 600 K | Correlation |
| --- | --- | --- | --- | --- | --- | --- | --- | --- | --- |
| Cl–Cl | 1.991 | 1 | 0.0017 | 0.0017 | 0.0018 | 0.0020 | 0.0024 | 0.0030 | 99% |
| Cl–Cl | 1.993 | 1 | 0.0017 | 0.0017 | 0.0018 | 0.0020 | 0.0025 | 0.0030 | 98% |
| Cl–Cl | 1.998 | 1 | 0.0017 | 0.0017 | 0.0018 | 0.0020 | 0.0025 | 0.0030 | 99% |
| Hg–Cl | 2.284 | 1 | 0.0016 | 0.0016 | 0.0019 | 0.0024 | 0.0033 | 0.0042 | 96% |
| Hg–Cl | 2.291 | 1 | 0.0016 | 0.0017 | 0.0020 | 0.0025 | 0.0034 | 0.0043 | 96% |
| Hg–Cl | 2.294 | 1 | 0.0016 | 0.0017 | 0.0020 | 0.0025 | 0.0034 | 0.0044 | 97% |
| Hg–Cl | 2.307 | 1 | 0.0017 | 0.0018 | 0.0022 | 0.0028 | 0.0038 | 0.0049 | 95% |
| Hg–Cl | 2.312 | 1 | 0.0017 | 0.0018 | 0.0022 | 0.0028 | 0.0038 | 0.0049 | 97% |
| Hg–Cl | 2.313 | 1 | 0.0017 | 0.0018 | 0.0022 | 0.0028 | 0.0038 | 0.0049 | 95% |
| Bi–Cl | 2.433 | 1 | 0.0017 | 0.0018 | 0.0022 | 0.0028 | 0.0038 | 0.0049 | 95% |
| Bi–Cl | 2.481 | 1 | 0.0019 | 0.0021 | 0.0027 | 0.0035 | 0.0049 | 0.0064 | 92% |
| Bi–Cl | 2.481 | 1 | 0.0019 | 0.0021 | 0.0026 | 0.0034 | 0.0048 | 0.0062 | 96% |
| Bi–Cl | 2.486 | 1 | 0.0019 | 0.0021 | 0.0028 | 0.0036 | 0.0051 | 0.0066 | 92% |
| Bi–Cl | 2.500 | 1 | 0.0020 | 0.0022 | 0.0029 | 0.0038 | 0.0054 | 0.0070 | 91% |
| Bi–Cl | 2.513 | 1 | 0.0021 | 0.0024 | 0.0032 | 0.0043 | 0.0060 | 0.0079 | 94% |
| Bi–Cl | 2.516 | 1 | 0.0021 | 0.0023 | 0.0031 | 0.0041 | 0.0059 | 0.0076 | 90% |
| Bi–Cl | 2.528 | 1 | 0.0022 | 0.0025 | 0.0034 | 0.0047 | 0.0066 | 0.0087 | 91% |
| Bi–Cl | 2.533 | 1 | 0.0022 | 0.0027 | 0.0038 | 0.0051 | 0.0074 | 0.0096 | 90% |
| Bi–Cl | 2.534 | 1 | 0.0022 | 0.0026 | 0.0037 | 0.0050 | 0.0071 | 0.0094 | 90% |
| Bi–Cl | 2.559 | 1 | 0.0024 | 0.0031 | 0.0046 | 0.0064 | 0.0092 | 0.0122 | 88% |
| Bi–Cl | 2.565 | 1 | 0.0024 | 0.0029 | 0.0043 | 0.0059 | 0.0085 | 0.0111 | 90% |
| Bi–Cl | 2.584 | 1 | 0.0025 | 0.0032 | 0.0048 | 0.0067 | 0.0097 | 0.0128 | 86% |
| Bi–Cl | 2.600 | 1 | 0.0027 | 0.0035 | 0.0054 | 0.0076 | 0.0110 | 0.0145 | 85% |
| Bi–Cl | 2.605 | 1 | 0.0028 | 0.0037 | 0.0058 | 0.0082 | 0.0119 | 0.0158 | 86% |

Where a shell is narrow, a measurement sees its thermal σ² and the static variance of its lengths added together. By kind, and split at any gap of over 0.2 Å, these are:

| Pair | Contacts in the primitive cell | Mean length (Å) | Static variance (Å²) | Thermal σ² at 20 K (Å²) | At 300 K | Range of lengths (Å) | Range of σ² at 300 K |
| --- | --- | --- | --- | --- | --- | --- | --- |
| Cl–Cl | 3 | 1.994 | 0.0000 | 0.0017 | 0.0020 | 1.991 to 1.998 | 0.0020 to 0.0020 |
| Hg–Cl | 6 | 2.300 | 0.0001 | 0.0017 | 0.0026 | 2.284 to 2.313 | 0.0024 to 0.0028 |
| Bi–Cl | 15 | 2.528 | 0.0022 | 0.0022 | 0.0050 | 2.433 to 2.605 | 0.0028 to 0.0082 |

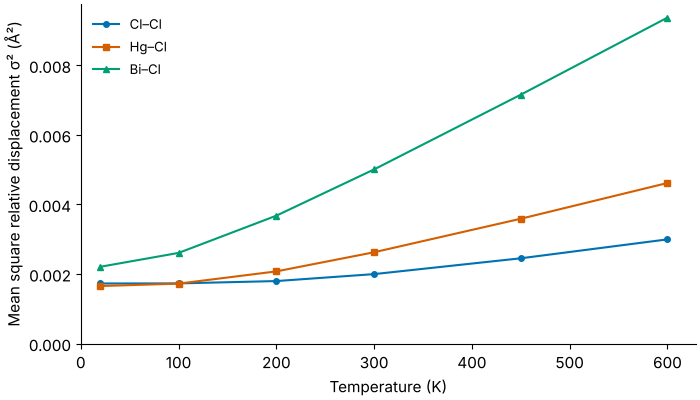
The mean σ² of each kind of near contact in F1. A stiff bond has a small value that rises slowly.

#### Pair distribution

Every pair within 13.5 Å adds a Gaussian of variance σ² at its distance. With ρᵢⱼ(r) the pairs of two elements per Å and per atom, each counted from both of its atoms, ρ the atoms per Å³ and w an element's weight, G(r) = Σ wᵢ·wⱼ·ρᵢⱼ(r)/(⟨w⟩²·r) − 4πr·ρ. Here ρ = 1/28.402. For X-rays w is taken as the atomic number, and for neutrons it is the natural element's scattering length in pymatgen's table. At 300 K, in 1/Å²:

| r (Å) | X-rays | neutrons |
| --- | --- | --- |
| 1.20 | −0.53 | −0.53 |
| 1.30 | −0.58 | −0.58 |
| 1.40 | −0.62 | −0.62 |
| 1.50 | −0.66 | −0.66 |
| 1.60 | −0.71 | −0.71 |
| 1.70 | −0.75 | −0.75 |
| 1.80 | −0.80 | −0.80 |
| 1.90 | −0.82 | −0.76 |
| 2.00 | −0.67 | −0.17 |
| 2.10 | −0.92 | −0.89 |
| 2.20 | −0.72 | −0.73 |
| 2.30 | 0.53 | 0.43 |
| 2.40 | −0.04 | −0.36 |
| 2.50 | 1.19 | 0.33 |
| 2.60 | 0.26 | −0.21 |
| 2.70 | −0.63 | −0.76 |
| 2.80 | −0.61 | −0.75 |
| 2.90 | −0.31 | −0.50 |
| 3.00 | −0.14 | −0.29 |
| 3.10 | −0.09 | −0.07 |
| 3.20 | −0.01 | 0.30 |
| 3.30 | 0.09 | 0.87 |
| 3.40 | 0.14 | 1.43 |
| 3.50 | 0.05 | 1.67 |
| 3.60 | −0.15 | 1.47 |
| 3.70 | −0.33 | 1.02 |
| 3.80 | −0.36 | 0.53 |
| 3.90 | −0.02 | 0.18 |
| 4.00 | 0.59 | −0.01 |
| 4.10 | 0.65 | −0.18 |
| 4.20 | −0.06 | −0.38 |
| 4.30 | −0.67 | −0.53 |
| 4.40 | −0.83 | −0.57 |
| 4.50 | −0.68 | −0.47 |
| 4.60 | −0.31 | −0.33 |
| 4.70 | 0.23 | −0.39 |
| 4.80 | 0.83 | −0.40 |
| 4.90 | 1.12 | −0.39 |
| 5.00 | 1.01 | −0.40 |
| 5.10 | 0.74 | −0.37 |
| 5.20 | 0.50 | −0.29 |
| 5.30 | 0.35 | −0.11 |
| 5.40 | 0.30 | 0.14 |
| 5.50 | 0.31 | 0.29 |
| 5.60 | 0.31 | 0.29 |
| 5.70 | 0.27 | 0.22 |
| 5.80 | 0.19 | 0.13 |
| 5.90 | 0.08 | 0.06 |
| 6.00 | −0.02 | 0.04 |
| 6.10 | −0.13 | 0.08 |
| 6.20 | −0.23 | 0.16 |
| 6.30 | −0.32 | 0.26 |
| 6.40 | −0.34 | 0.36 |
| 6.50 | −0.28 | 0.46 |
| 6.60 | −0.23 | 0.49 |
| 6.70 | −0.25 | 0.44 |
| 6.80 | −0.35 | 0.31 |
| 6.90 | −0.48 | 0.15 |
| 7.00 | −0.57 | −0.03 |
| 7.10 | −0.61 | −0.21 |
| 7.20 | −0.58 | −0.39 |
| 7.30 | −0.45 | −0.52 |
| 7.40 | −0.24 | −0.59 |
| 7.50 | −0.01 | −0.58 |
| 7.60 | 0.18 | −0.49 |
| 7.70 | 0.29 | −0.35 |
| 7.80 | 0.33 | −0.18 |
| 7.90 | 0.40 | 0.00 |
| 8.00 | 0.54 | 0.17 |

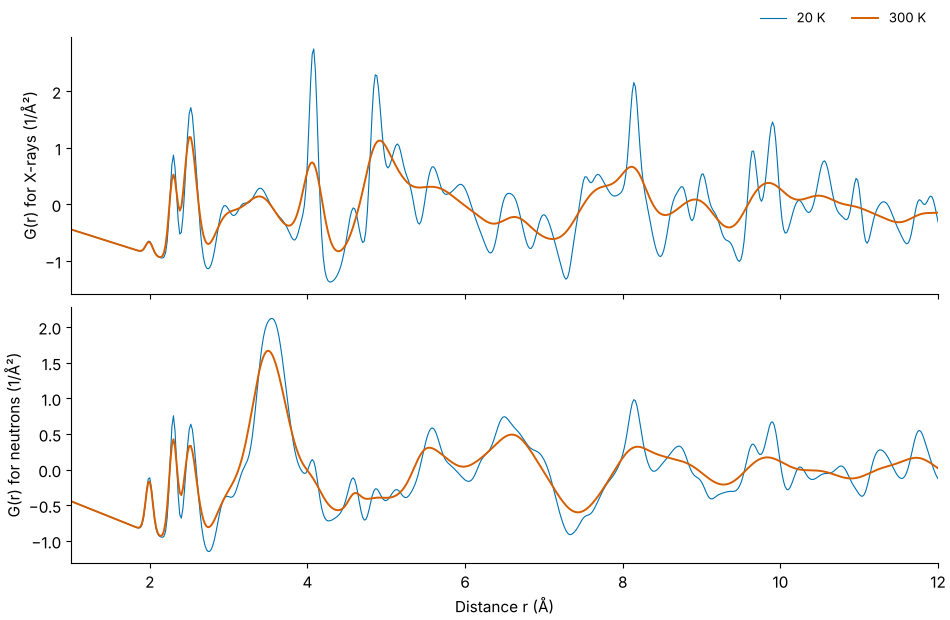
The reduced pair distribution function of F1 at 20 and 300 K, weighted for X-rays and for neutrons. The peaks' widths come from harmonic vibration alone, with no instrument's blur.

#### Kinetic energies and isotopes

An atom's kinetic energy K is half of its share of every mode's energy, and its mean force constant is its mass times its mean square angular frequency. K exceeds the classical 3kT/2 by an amount that, when hot, goes as the force constant over the mass, so among one element's sites the stiffest draws the heavy isotopes most. Modes too soft to count elsewhere are given their classical energy here. For a nominal isotope one unit heavier than the element's mean mass m, whether or not it has one, ln β = (K/kT − 3/2)/(m + 1), to first order in the mass. For the first site below at 300 K that is (41.823/25.852 − 1.5)/(35.45 + 1) = 3.23×10⁻³. Between two phases at equilibrium the difference of their 1000 ln β is the vibrational part of the fractionation, per thousand. In the heaviest elements the nucleus's size matters more.

| Element | Atoms | Nearest neighbour (Å) | K at 20 K (meV) | K at 300 K | K at 600 K | Force constant (N/m) | 1000 ln β at 300 K | At 600 K |
| --- | --- | --- | --- | --- | --- | --- | --- | --- |
| Cl | 1 | 2.312 | 15.936 | 41.823 | 79.117 | 88 | 3.23 | 0.83 |
| Cl | 1 | 2.516 | 15.726 | 41.345 | 78.862 | 74 | 2.72 | 0.69 |
| Cl | 1 | 2.307 | 15.219 | 41.612 | 79.011 | 83 | 3.01 | 0.77 |
| Cl | 1 | 1.991 | 14.334 | 42.576 | 79.594 | 118 | 4.03 | 1.08 |
| Cl | 1 | 2.565 | 15.834 | 41.233 | 78.801 | 70 | 2.60 | 0.66 |
| Cl | 1 | 2.622 | 9.781 | 39.803 | 78.073 | 29 | 1.09 | 0.27 |
| Cl | 1 | 1.998 | 14.932 | 42.589 | 79.593 | 117 | 4.04 | 1.08 |
| Cl | 1 | 2.500 | 15.663 | 41.382 | 78.883 | 75 | 2.76 | 0.70 |
| Cl | 1 | 2.584 | 15.108 | 41.098 | 78.733 | 66 | 2.46 | 0.62 |
| Cl | 1 | 2.313 | 15.903 | 41.687 | 79.047 | 85 | 3.09 | 0.79 |
| Cl | 1 | 2.433 | 14.614 | 41.453 | 78.928 | 78 | 2.84 | 0.73 |
| Cl | 1 | 2.533 | 15.771 | 41.328 | 78.852 | 73 | 2.71 | 0.69 |
| Cl | 1 | 2.534 | 15.746 | 41.312 | 78.845 | 73 | 2.69 | 0.68 |
| Cl | 1 | 1.998 | 12.926 | 42.319 | 79.458 | 110 | 3.76 | 1.01 |
| Cl | 1 | 2.294 | 16.013 | 41.864 | 79.143 | 90 | 3.28 | 0.84 |
| Cl | 1 | 2.481 | 15.075 | 41.365 | 78.877 | 75 | 2.75 | 0.70 |
| Cl | 1 | 2.284 | 15.039 | 41.756 | 79.090 | 87 | 3.16 | 0.81 |
| Cl | 1 | 2.600 | 16.016 | 41.281 | 78.825 | 72 | 2.66 | 0.67 |
| Cl | 1 | 2.605 | 15.726 | 41.167 | 78.767 | 68 | 2.54 | 0.64 |
| Cl | 1 | 2.481 | 14.293 | 41.146 | 78.763 | 68 | 2.51 | 0.64 |
| Cl | 1 | 1.993 | 13.641 | 42.436 | 79.520 | 113 | 3.88 | 1.04 |
| Cl | 1 | 2.486 | 15.338 | 41.379 | 78.883 | 75 | 2.76 | 0.70 |
| Cl | 1 | 2.528 | 15.466 | 41.253 | 78.814 | 71 | 2.63 | 0.67 |
| Cl | 1 | 2.291 | 16.842 | 42.068 | 79.248 | 96 | 3.49 | 0.90 |
| Cl | 1 | 2.513 | 13.790 | 40.974 | 78.674 | 63 | 2.33 | 0.59 |
| Cl | 1 | 2.559 | 14.982 | 41.098 | 78.734 | 67 | 2.46 | 0.63 |
| Cl | 1 | 1.991 | 13.212 | 42.426 | 79.518 | 113 | 3.87 | 1.04 |
| Cl | 1 | 1.993 | 13.397 | 42.415 | 79.510 | 113 | 3.86 | 1.04 |
| Hg | 1 | 2.307 | 6.903 | 39.695 | 78.028 | 152 | 0.18 | 0.05 |
| Hg | 1 | 2.294 | 6.769 | 39.701 | 78.032 | 153 | 0.18 | 0.05 |
| Hg | 1 | 2.284 | 7.036 | 39.780 | 78.074 | 167 | 0.19 | 0.05 |
| Bi | 1 | 2.486 | 7.777 | 39.620 | 77.983 | 142 | 0.16 | 0.04 |
| Bi | 1 | 2.433 | 8.179 | 39.842 | 78.099 | 181 | 0.20 | 0.05 |
| Bi | 1 | 2.516 | 7.791 | 39.626 | 77.987 | 143 | 0.16 | 0.04 |
| Bi | 1 | 2.500 | 7.836 | 39.664 | 78.006 | 150 | 0.16 | 0.04 |
| Bi | 1 | 2.481 | 7.942 | 39.661 | 78.004 | 149 | 0.16 | 0.04 |

### Limits

As a test, six supercells were drawn from the harmonic phonons' own distribution of displacements, with zero-point motion. This is the rms force that the harmonic constants miss in them, as a share of the whole, at the first of 100, 300 and 600 K where it passes 40%. The test's supercell is smaller than the phonons', and has harmonic constants of its own. A large share need not shift an element's mean frequency much.

| T (K) | All atoms of F1 | Cl | Hg | Bi |
| --- | --- | --- | --- | --- |
| 300 | 66% | 74% | 40% | 33% |

The motion is harmonic, so the peaks are symmetric. These values have no error bar of their own. With the force constants interpolated between the supercell's own wave vectors, F1 has imaginary modes down to 0.11i THz, which are left out of any sum that meets them. At q = (1/8, 1/8, 1/8) in the conventional cell's reciprocal axes, interpolation gives 0.11i THz, and a supercell that holds that wave vector gives 0.16 THz. So that mode is an artefact of the interpolation. The potential has no spins, so magnetic order, its heat capacity and its coupling to the lattice are left out. In F1 66% of the rms force at 300 K isn't harmonic, so its values at that temperature and above are rough. No separate long-range electric term is added to the phonons, so the splitting of longitudinal from transverse optical modes is missing at Γ and rough near it. Neutrons are strongly absorbed by natural Hg, and that absorption is left out.

## Optical properties of Hg3Bi5Cl28 in polymorph F1

Values are for ordering F1-1 (P1) alone. It stands for 100% of this polymorph's weight at 300 K, which includes any orderings that have no DFT of their own.

#### Set-up

The cell has 36 atoms, and these vectors in Å, which fix the axes x, y and z and all fractional coordinates: a₁ = (7.9945, 0.0070, 0.0713); a₂ = (3.6785, 8.8013, 0.0765); a₃ = (1.1969, 3.3461, 14.1949). The ground state is that of r²SCAN+rVV10 in VASP, at 600 eV on a 3×2×2 mesh, with 341 valence electrons. No Hubbard U is added. The spins are parallel, as in the relaxation, which need not be the lowest order.

```
       N       E                     dE             d eps       ncg     rms          rms(c)
DAV:   1     0.560768137240E+04    0.56077E+04   -0.16818E+05  7240   0.213E+03
DAV:   2     0.821674817772E+03   -0.47860E+04   -0.45997E+04  6590   0.694E+02
DAV:   3    -0.493755920440E+03   -0.13154E+04   -0.12318E+04  9685   0.375E+02
DAV:   4    -0.718821728460E+03   -0.22507E+03   -0.21818E+03 11590   0.181E+02
DAV:   5    -0.731551422634E+03   -0.12730E+02   -0.12403E+02 11470   0.581E+01
DAV:   6    -0.732101620061E+03   -0.55020E+00   -0.54602E+00 11290   0.982E+00    0.515E+01
DAV:   7    -0.629862339793E+03    0.10224E+03   -0.22993E+01  9630   0.393E+01    0.395E+01
DAV:   8    -0.627127334002E+03    0.27350E+01   -0.17194E+01 11540   0.168E+01    0.205E+01
DAV:   9    -0.628732363716E+03   -0.16050E+01   -0.61696E+00 10420   0.690E+00    0.969E+00
DAV:  10    -0.627419008523E+03    0.13134E+01   -0.21430E+00 11070   0.820E+00    0.295E+00
DAV:  11    -0.627320102275E+03    0.98906E-01   -0.12134E+00 10360   0.288E+00    0.108E+00
DAV:  12    -0.627323348728E+03   -0.32465E-02   -0.78820E-02  9860   0.108E+00    0.831E-01
DAV:  13    -0.627322614722E+03    0.73401E-03   -0.12248E-02 10860   0.382E-01    0.606E-01
DAV:  14    -0.627320764188E+03    0.18505E-02   -0.53296E-03  9760   0.448E-01    0.230E-01
DAV:  15    -0.627320033628E+03    0.73056E-03   -0.48000E-03  9840   0.223E-01    0.136E-01
DAV:  16    -0.627319577339E+03    0.45629E-03   -0.15690E-03 10500   0.136E-01    0.118E-01
DAV:  17    -0.627319360557E+03    0.21678E-03   -0.25893E-04  8170   0.509E-02    0.812E-02
DAV:  18    -0.627318708324E+03    0.65223E-03   -0.42222E-04  9420   0.134E-01    0.509E-02
DAV:  19    -0.627318593862E+03    0.11446E-03   -0.53971E-04  8240   0.671E-02    0.517E-02
DAV:  20    -0.627318513346E+03    0.80515E-04   -0.23655E-04  8880   0.512E-02    0.333E-02
DAV:  21    -0.627318453943E+03    0.59404E-04   -0.51186E-05  7130   0.541E-02    0.264E-02
DAV:  22    -0.627318453399E+03    0.54408E-06   -0.16832E-04  8450   0.362E-02    0.186E-02
DAV:  23    -0.627318453890E+03   -0.49175E-06   -0.25996E-05  5000   0.182E-02
   1 F= -.62731845E+03 E0= -.62731845E+03  d E =-.350820E-22  mag=     1.0000
```

Its density was then held while many empty bands were found on other meshes. ε₂ is the sum of the squared dipoles of all the vertical transitions at each energy, broadened by Gaussians of 0.1 eV, since tetrahedra need too much memory in so large a cell. This treats electrons and holes as independent, so it has no excitons, no local fields and no transitions that need a phonon. These are the optical run's main settings.

```
ENCUT = 600
NBANDS = 450
ISMEAR = 0
SIGMA = 0.1
ISPIN = 2
METAGGA = R2SCAN
LUSE_VDW = True
BPARAM = 11.95
CPARAM = 0.0093
ICHARG = 11
LOPTICS = True
OMEGAMAX = 120
NEDOS = 12001
CSHIFT = 1e-06
```

#### Convergence

On the 2×2×1 mesh VASP's real part begins with the static tensor:

```
  frequency dependent      REAL DIELECTRIC FUNCTION (independent particle, no local field effects) density-density
     E(ev)        X           Y           Z
    0.000000    4.938866    4.832489    4.633330
```

On the 3×3×2 mesh VASP's real part begins with the static tensor:

```
  frequency dependent      REAL DIELECTRIC FUNCTION (independent particle, no local field effects) density-density
     E(ev)        X           Y           Z
    0.000000    4.920492    4.807270    4.646800
```

| Mesh | Distinct points | Bands | Complete to (eV) | Least direct gap (eV) | ε₁(0) along x | Along y | Along z | Mean |
| --- | --- | --- | --- | --- | --- | --- | --- | --- |
| 2×2×1 | 4 | 450 | 23.8 | 0.839 | 4.938 | 4.830 | 4.632 | 4.800 |
| 3×3×2 | 10 | 480 | 25.13 | 0.841 | 4.919 | 4.804 | 4.644 | 4.789 |

A run is complete up to its top band's lowest level, measured from the valence top. VASP rounds the number of bands up to suit its processors, so two meshes can have unlike numbers. The finer mesh is the one used from here on. As a check, the static limit was also summed directly from the dipoles at the mesh's points, as ε = 1 + (8π e²/V) Σ w r²/ΔE, where r² is the squared dipole as a mean over x, y and z, with e² = 14.400 eV Å, V = 996.49 Å³ and w each point's weight with its spins. That gives 4.789, against 4.792 from VASP. Up to 21 eV, where both runs are complete, this sum is 4.729 on the coarser mesh and 4.708 on the finer. The table shows how this sum and the oscillator strengths build up with the transitions' energy.

| Up to (eV) | ε₁(0) so far | Electrons' worth of strength |
| --- | --- | --- |
| 1 | 1.099 | 0.05 |
| 2 | 1.417 | 0.44 |
| 3 | 1.445 | 0.58 |
| 4 | 1.581 | 1.83 |
| 5 | 2.049 | 8.97 |
| 6 | 2.828 | 26.04 |
| 7 | 3.275 | 39.36 |
| 8 | 3.442 | 46.12 |
| 10 | 3.724 | 62.03 |
| 12 | 4.092 | 94.52 |
| 14 | 4.388 | 130.28 |
| 16 | 4.550 | 156.22 |
| 18 | 4.639 | 174.64 |
| 20 | 4.692 | 188.19 |
| 22 | 4.722 | 197.69 |
| 24 | 4.741 | 204.94 |
| 26 | 4.753 | 210.38 |
| 28 | 4.766 | 217.68 |
| 30 | 4.771 | 220.15 |
| all | 4.789 | 245.00 |

A complete set of bands would give about the cell's 341 electrons, so 96 are missing, all in transitions above 25.13 eV. One electron's strength at the energy ΔE adds (4π e² ħ²/mV)/ΔE² = 1.38 eV²/ΔE² to the static permittivity. So the permittivity here is too low, by at most 96 × 1.38/25.13² = 0.21, and by less as far as those transitions lie higher.

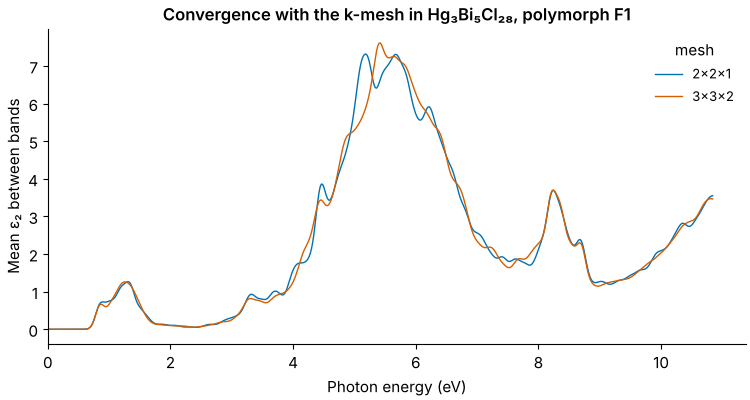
The mean ε₂ of transitions between bands on each k-mesh, as calculated, with no shift and no further smoothing.

#### The gap

The band edges were sought on the finer mesh and in a further run at the held density, at Γ and at the band edges' own points. These are VASP's levels in eV round the gap, where the edges and the least direct gap lie.

```
 spin component 1
 k-point     2 :       0.0000    0.0000    0.5000
  band No.  band energies     occupation
    170       0.4042      1.00000
    171       0.5934      1.00000
    172       3.2667      0.00000
    173       3.4889      0.00000
 spin component 2
 k-point     3 :       0.3333    0.0000    0.0000
  band No.  band energies     occupation
    169       0.4311      1.00000
    170       0.5353      1.00000
    171       1.3780      0.00000
    172       3.4976      0.00000
 spin component 2
 k-point     1 :       0.0000    0.3333    0.0000
  band No.  band energies     occupation
    169       0.4292      1.00000
    170       0.5428      1.00000
    171       1.3834      0.00000
    172       3.5022      0.00000
```

So r²SCAN+rVV10 has the valence top at (0, 0, 0.5), spin 1 and the conduction bottom at (0.333, 0, 0), spin 2, and its gap is 1.3780 − 0.5934 = 0.785 eV. The least direct gap is 0.841 eV, at (0, 0.333, 0), spin 2.

A semilocal functional tends to make gaps too narrow, so the levels were calculated again in the hybrid HSE06. A gap needs fewer k-points than a spectrum does. It was run at 500 eV on a 2×2×1 mesh, with the band edges' own points added at no weight where the mesh lacks them. r²SCAN was run first with the same settings and no rVV10, to give the starting orbitals and a gap to compare with.

```
 spin component 1
 k-point     1 :       0.0000    0.0000    0.0000
  band No.  band energies     occupation
    170       0.4223      1.00000
    171       0.5933      1.00000
    172       3.2933      0.00000
    173       3.5036      0.00000
 k-point     2 :       0.5000    0.0000    0.0000
  band No.  band energies     occupation
    170       0.4613      1.00000
    171       0.5708      1.00000
    172       3.5023      0.00000
    173       3.6610      0.00000
 k-point     3 :       0.0000    0.5000    0.0000
  band No.  band energies     occupation
    170       0.4192      1.00000
    171       0.6005      1.00000
    172       3.5081      0.00000
    173       3.6331      0.00000
 k-point     4 :       0.5000    0.5000    0.0000
  band No.  band energies     occupation
    170       0.4632      1.00000
    171       0.5790      1.00000
    172       3.4743      0.00000
    173       3.6740      0.00000
 k-point     5 :       0.0000    0.0000    0.5000
  band No.  band energies     occupation
    170       0.4119      1.00000
    171       0.5985      1.00000
    172       3.3008      0.00000
    173       3.5027      0.00000
 k-point     6 :       0.3333    0.0000    0.0000
  band No.  band energies     occupation
    170       0.4349      1.00000
    171       0.5838      1.00000
    172       3.4978      0.00000
    173       3.6672      0.00000
 spin component 2
 k-point     1 :       0.0000    0.0000    0.0000
  band No.  band energies     occupation
    169       0.4405      1.00000
    170       0.5489      1.00000
    171       1.3998      0.00000
    172       3.2960      0.00000
 k-point     2 :       0.5000    0.0000    0.0000
  band No.  band energies     occupation
    169       0.4435      1.00000
    170       0.5399      1.00000
    171       1.3822      0.00000
    172       3.5136      0.00000
 k-point     3 :       0.0000    0.5000    0.0000
  band No.  band energies     occupation
    169       0.4411      1.00000
    170       0.5473      1.00000
    171       1.3906      0.00000
    172       3.5218      0.00000
 k-point     4 :       0.5000    0.5000    0.0000
  band No.  band energies     occupation
    169       0.4680      1.00000
    170       0.5393      1.00000
    171       1.4075      0.00000
    172       3.4894      0.00000
 k-point     5 :       0.0000    0.0000    0.5000
  band No.  band energies     occupation
    169       0.4298      1.00000
    170       0.5505      1.00000
    171       1.4010      0.00000
    172       3.3042      0.00000
 k-point     6 :       0.3333    0.0000    0.0000
  band No.  band energies     occupation
    169       0.4371      1.00000
    170       0.5413      1.00000
    171       1.3872      0.00000
    172       3.5112      0.00000
```

Its gap is 1.3822 − 0.6005 = 0.782 eV, and its least direct gap among these few points 0.842 eV. The hybrid then took these settings and cycles.

```
ENCUT = 500
NBANDS = 184
ISPIN = 2
GGA = PE
LHFCALC = True
HFSCREEN = 0.20787
PRECFOCK = Fast
```

```
       N       E                     dE             d eps       ncg     rms          rms(c)
DAV:   1    -0.121319105497E+03   -0.12132E+03   -0.44072E+00  4896   0.849E+00    0.332E+00
DAV:   2    -0.121399477165E+03   -0.80372E-01   -0.55436E-01  7520   0.321E+00    0.361E+00
DAV:   3    -0.121397159292E+03    0.23179E-02   -0.33219E-02  6608   0.659E-01    0.286E+00
DAV:   4    -0.121393517028E+03    0.36423E-02   -0.11602E-02  5672   0.337E-01    0.223E+00
DAV:   5    -0.121392311183E+03    0.12058E-02   -0.32721E-03  4160   0.211E-01    0.168E+00
DAV:   6    -0.121391849629E+03    0.46155E-03   -0.12075E-03  2976   0.186E-01    0.127E+00
DAV:   7    -0.121391619964E+03    0.22966E-03   -0.78200E-04  2784   0.188E-01
   1 F= -.12139162E+03 E0= -.12139162E+03  d E =-.439096E-71  mag=     1.0000
```

These are its levels at every point that was run.

```
 spin component 1
 k-point     1 :       0.0000    0.0000    0.0000
  band No.  band energies     occupation
    170      -0.1339      1.00000
    171      -0.0082      1.00000
    172       3.4515      0.00000
    173       4.0817      0.00000
 k-point     2 :       0.5000    0.0000    0.0000
  band No.  band energies     occupation
    170      -0.1416      1.00000
    171      -0.0294      1.00000
    172       4.1100      0.00000
    173       4.3184      0.00000
 k-point     3 :       0.0000    0.5000    0.0000
  band No.  band energies     occupation
    170      -0.1666      1.00000
    171       0.0036      1.00000
    172       3.9467      0.00000
    173       3.9733      0.00000
 k-point     4 :       0.5000    0.5000    0.0000
  band No.  band energies     occupation
    170      -0.1278      1.00000
    171      -0.0315      1.00000
    172       4.0822      0.00000
    173       4.3222      0.00000
 k-point     5 :       0.0000    0.0000    0.5000
  band No.  band energies     occupation
    170      -0.1494      1.00000
    171      -0.0011      1.00000
    172       3.4565      0.00000
    173       4.0693      0.00000
 k-point     6 :       0.3333    0.0000    0.0000
  band No.  band energies     occupation
    170      -0.1708      1.00000
    171      -0.0166      1.00000
    172       4.0679      0.00000
    173       4.1474      0.00000
 spin component 2
 k-point     1 :       0.0000    0.0000    0.0000
  band No.  band energies     occupation
    169      -0.1141      1.00000
    170      -0.0520      1.00000
    171       1.6777      0.00000
    172       3.4535      0.00000
 k-point     2 :       0.5000    0.0000    0.0000
  band No.  band energies     occupation
    169      -0.1580      1.00000
    170      -0.0565      1.00000
    171       1.6618      0.00000
    172       4.1166      0.00000
 k-point     3 :       0.0000    0.5000    0.0000
  band No.  band energies     occupation
    169      -0.1387      1.00000
    170      -0.0408      1.00000
    171       1.6678      0.00000
    172       3.9488      0.00000
 k-point     4 :       0.5000    0.5000    0.0000
  band No.  band energies     occupation
    169      -0.1198      1.00000
    170      -0.0674      1.00000
    171       1.6837      0.00000
    172       4.0902      0.00000
 k-point     5 :       0.0000    0.0000    0.5000
  band No.  band energies     occupation
    169      -0.1309      1.00000
    170      -0.0478      1.00000
    171       1.6784      0.00000
    172       3.4593      0.00000
 k-point     6 :       0.3333    0.0000    0.0000
  band No.  band energies     occupation
    169      -0.1683      1.00000
    170      -0.0533      1.00000
    171       1.6662      0.00000
    172       4.0724      0.00000
```

The valence top lies at (0, 0.5, 0) in spin 1 and the conduction bottom at (0.5, 0, 0) in spin 2, so the gap is 1.6618 − 0.0036 = 1.658 eV. Among these points the least direct gap is 1.709 eV, at (0, 0.5, 0). At the same settings the hybrid thus changes the gap by +0.876 eV. Those settings, with no rVV10, a lower cutoff and fewer points, take the gap from r²SCAN+rVV10's 0.785 to 0.782 eV, which no error bar here covers. Against the gap of the spectrum's own bands, HSE06's lies 1.6582 − 0.7846 = 0.8736 eV higher. Moving all their empty levels up by that puts their least direct gap at 0.841 + 0.874 = 1.71 eV.

These are the gaps within each spin, from the levels of those two runs.

| Spin | r²SCAN (eV) | HSE06 (eV) | Change |
| --- | --- | --- | --- |
| 1 | 2.693 | 3.448 | +0.755 |
| 2 | 0.832 | 1.702 | +0.870 |

For an error bar both were run again on a 2×1×1 mesh. First r²SCAN, then HSE06:

```
 spin component 1
 k-point     3 :       0.0000    0.0000    0.5000
  band No.  band energies     occupation
    170       0.4109      1.00000
    171       0.5988      1.00000
    172       3.2990      0.00000
    173       3.5058      0.00000
 spin component 2
 k-point     2 :       0.5000    0.0000    0.0000
  band No.  band energies     occupation
    169       0.4440      1.00000
    170       0.5405      1.00000
    171       1.3786      0.00000
    172       3.5168      0.00000
```

```
 spin component 1
 k-point     3 :       0.0000    0.0000    0.5000
  band No.  band energies     occupation
    170      -0.1563      1.00000
    171      -0.0063      1.00000
    172       3.4619      0.00000
    173       4.0707      0.00000
 spin component 2
 k-point     2 :       0.5000    0.0000    0.0000
  band No.  band energies     occupation
    169      -0.1600      1.00000
    170      -0.0585      1.00000
    171       1.6615      0.00000
    172       4.1204      0.00000
```

Here the gaps are 1.3786 − 0.5988 = 0.780 eV and 1.6615 − (-0.0063) = 1.668 eV, so the hybrid's change is +0.888 eV. HSE06's gaps on the two meshes differ by |1.6582 − 1.6678| = 0.0096 eV.

Spin–orbit coupling was left out, since no p, d or f shell of arsenic or a heavier element makes up 5% of either band edge.

#### Which transitions are allowed

A transition's oscillator strength along an axis is f = ΔE |r|² / (ħ²/2m), with r the dipole between its two states, read from VASP's file WAVEDER. It is added up over degenerate levels, for one spin. ħ²/2m is 3.810 eV Å². Here and below, physical constants are CODATA's. V1 is the highest filled band and C1 the lowest empty one. Here a transition counts as allowed if f reaches 0.05 along some axis, as forbidden if it stays under 0.001, and as weak in between. These are the lowest at the points of the further run, among those from at most the 11 highest filled bands to at most the 7 lowest empty ones, with r²SCAN+rVV10's own energies.

At (0, 0.333, 0):

| ΔE (eV) | Spin | From | To | r² along x, y, z (Å²) | f along x | f along y | f along z | Kind |
| --- | --- | --- | --- | --- | --- | --- | --- | --- |
| 0.841 | 2 | V1 (Cl p 96%) | C1 (Cl p 96%) | 0.1138, 0.1897, 0.3394 | 0.0251 | 0.0418 | 0.0749 | allowed |
| 0.954 | 2 | V2 (Cl p 96%) | C1 (Cl p 96%) | 0.0755, 0.0866, 0.0252 | 0.0189 | 0.0217 | 0.0063 | weak |
| 1.006 | 2 | V3 (Cl p 77% and Hg d 20%) | C1 (Cl p 96%) | 0.0059, 0.0107, 0.0400 | 0.0015 | 0.0028 | 0.0106 | weak |
| 1.084 | 2 | V4 (Cl p 91%) | C1 (Cl p 96%) | 0.0053, 0.0746, 0.0044 | 0.0015 | 0.0212 | 0.0012 | weak |
| 1.149 | 2 | V5 (Cl p 87%) | C1 (Cl p 96%) | 0.0457, 0.0716, 0.0054 | 0.0138 | 0.0216 | 0.0016 | weak |
| 1.169 | 2 | V6 (Cl p 85% and Hg d 11%) | C1 (Cl p 96%) | 0.0123, 0.0630, 0.0559 | 0.0038 | 0.0193 | 0.0172 | weak |
| 1.212 | 2 | V7 (Cl p 88%) | C1 (Cl p 96%) | 0.0456, 0.4963, 0.2164 | 0.0145 | 0.1579 | 0.0688 | allowed |
| 1.295 | 2 | V8 (Cl p 92%) | C1 (Cl p 96%) | 0.0781, 0.1004, 0.0886 | 0.0266 | 0.0341 | 0.0301 | weak |
| 1.342 | 2 | V9 (Cl p 92%) | C1 (Cl p 96%) | 0.1010, 0.3901, 0.2054 | 0.0356 | 0.1374 | 0.0723 | allowed |
| 1.369 | 2 | V10 (Cl p 86%) | C1 (Cl p 96%) | 0.0003, 0.0595, 0.0191 | 0.0001 | 0.0214 | 0.0069 | weak |
| 1.377 | 2 | V11 (Cl p 86%) | C1 (Cl p 96%) | 0.0057, 0.1063, 0.0792 | 0.0021 | 0.0384 | 0.0286 | weak |
| 2.894 | 1 | V1 (Cl p 97%) | C1 (Cl p 77% and Bi p 12%) | 0.0038, 0.0002, 0.0002 | 0.0029 | 0.0001 | 0.0002 | weak |

At (0, 0, 0.5):

| ΔE (eV) | Spin | From | To | r² along x, y, z (Å²) | f along x | f along y | f along z | Kind |
| --- | --- | --- | --- | --- | --- | --- | --- | --- |
| 0.847 | 2 | V1 (Cl p 97%) | C1 (Cl p 96%) | 0.1442, 0.0910, 0.2352 | 0.0321 | 0.0203 | 0.0523 | allowed |
| 0.969 | 2 | V2 (Cl p 84% and Hg d 13%) | C1 (Cl p 96%) | 0.0205, 0.1815, 0.0644 | 0.0052 | 0.0462 | 0.0164 | weak |
| 0.990 | 2 | V3 (Cl p 87%) | C1 (Cl p 96%) | 0.0563, 0.0002, 0.0167 | 0.0146 | 0.0001 | 0.0043 | weak |
| 1.062 | 2 | V4 (Cl p 97%) | C1 (Cl p 96%) | 0.0421, 0.0031, 0.0141 | 0.0117 | 0.0009 | 0.0039 | weak |
| 1.110 | 2 | V5 (Cl p 74% and Hg d 20%) | C1 (Cl p 96%) | 0.0116, 0.1232, 0.0538 | 0.0034 | 0.0359 | 0.0157 | weak |
| 1.182 | 2 | V6 (Cl p 86%) | C1 (Cl p 96%) | 0.0066, 0.4294, 0.2008 | 0.0021 | 0.1332 | 0.0623 | allowed |
| 1.267 | 2 | V7 (Cl p 93%) | C1 (Cl p 96%) | 0.0089, 0.0059, 0.0090 | 0.0029 | 0.0019 | 0.0030 | weak |
| 1.312 | 2 | V8 (Cl p 88%) | C1 (Cl p 96%) | 0.0641, 0.1782, 0.0297 | 0.0221 | 0.0614 | 0.0102 | allowed |
| 1.326 | 2 | V9 (Cl p 95%) | C1 (Cl p 96%) | 0.0533, 0.0012, 0.0272 | 0.0185 | 0.0004 | 0.0095 | weak |
| 1.351 | 2 | V10 (Cl p 90%) | C1 (Cl p 96%) | 0.0176, 0.1032, 0.1437 | 0.0062 | 0.0366 | 0.0510 | allowed |
| 1.377 | 2 | V11 (Cl p 93%) | C1 (Cl p 96%) | 0.0075, 0.0138, 0.0002 | 0.0027 | 0.0050 | 0.0001 | weak |
| 2.673 | 1 | V1 (Cl p 97%) | C1 (Bi p 73%, Cl p 13% and Cl s 11%) | 0.0033, 0.0033, 0.0043 | 0.0023 | 0.0023 | 0.0030 | weak |

At (0.333, 0, 0):

| ΔE (eV) | Spin | From | To | r² along x, y, z (Å²) | f along x | f along y | f along z | Kind |
| --- | --- | --- | --- | --- | --- | --- | --- | --- |
| 0.843 | 2 | V1 (Cl p 97%) | C1 (Cl p 96%) | 0.1246, 0.1659, 0.2816 | 0.0276 | 0.0367 | 0.0623 | allowed |
| 0.947 | 2 | V2 (Cl p 98%) | C1 (Cl p 96%) | 0.0600, 0.0801, 0.0572 | 0.0149 | 0.0199 | 0.0142 | weak |
| 1.018 | 2 | V3 (Cl p 90%) | C1 (Cl p 96%) | 0.0500, 0.5593, 0.1344 | 0.0134 | 0.1495 | 0.0359 | allowed |
| 1.114 | 2 | V4 (Cl p 83% and Hg d 13%) | C1 (Cl p 96%) | 0.0011, 0.0383, 0.0354 | 0.0003 | 0.0112 | 0.0103 | weak |
| 1.150 | 2 | V5 (Cl p 81%) | C1 (Cl p 96%) | 0.0102, 0.2817, 0.0131 | 0.0031 | 0.0851 | 0.0040 | allowed |
| 1.214 | 2 | V6 (Cl p 92%) | C1 (Cl p 96%) | 0.0211, 0.0872, 0.0788 | 0.0067 | 0.0278 | 0.0251 | weak |
| 1.240 | 2 | V7 (Cl p 88%) | C1 (Cl p 96%) | 0.0124, 0.0195, 0.0020 | 0.0040 | 0.0063 | 0.0007 | weak |
| 1.279 | 2 | V8 (Cl p 90%) | C1 (Cl p 96%) | 0.1742, 0.3145, 0.2521 | 0.0585 | 0.1056 | 0.0847 | allowed |
| 1.336 | 2 | V9 (Cl p 84% and Hg d 10%) | C1 (Cl p 96%) | 0.0313, 0.0087, 0.0163 | 0.0110 | 0.0030 | 0.0057 | weak |
| 1.374 | 2 | V10 (Cl p 89%) | C1 (Cl p 96%) | 0.0400, 0.1687, 0.1626 | 0.0144 | 0.0608 | 0.0587 | allowed |
| 1.404 | 2 | V11 (Cl p 90%) | C1 (Cl p 96%) | 0.0444, 0.0559, 0.0478 | 0.0164 | 0.0206 | 0.0176 | weak |
| 2.905 | 1 | V1 (Cl p 97%) | C1 (Cl p 86%) | 0.0064, 0.0003, 0.0002 | 0.0049 | 0.0003 | 0.0002 | weak |

At Γ:

| ΔE (eV) | Spin | From | To | r² along x, y, z (Å²) | f along x | f along y | f along z | Kind |
| --- | --- | --- | --- | --- | --- | --- | --- | --- |
| 0.848 | 2 | V1 (Cl p 98%) | C1 (Cl p 96%) | 0.1192, 0.1047, 0.2589 | 0.0265 | 0.0233 | 0.0576 | allowed |
| 0.957 | 2 | V2 (Cl p 81% and Hg d 16%) | C1 (Cl p 96%) | 0.0265, 0.2464, 0.1754 | 0.0066 | 0.0619 | 0.0441 | allowed |
| 0.988 | 2 | V3 (Cl p 90%) | C1 (Cl p 96%) | 0.0458, 0.0106, 0.0013 | 0.0119 | 0.0027 | 0.0003 | weak |
| 1.062 | 2 | V4 (Cl p 98%) | C1 (Cl p 96%) | 0.0429, 0.0062, 0.0399 | 0.0120 | 0.0017 | 0.0111 | weak |
| 1.104 | 2 | V5 (Cl p 75% and Hg d 19%) | C1 (Cl p 96%) | 0.0141, 0.1384, 0.0675 | 0.0041 | 0.0401 | 0.0196 | weak |
| 1.188 | 2 | V6 (Cl p 84%) | C1 (Cl p 96%) | 0.0010, 0.2952, 0.0974 | 0.0003 | 0.0921 | 0.0304 | allowed |
| 1.255 | 2 | V7 (Cl p 90%) | C1 (Cl p 96%) | 0.0002, 0.0000, 0.0001 | 0.0001 | 0.0000 | 0.0000 | forbidden |
| 1.314 | 2 | V8 (Cl p 97%) | C1 (Cl p 96%) | 0.0004, 0.0722, 0.0001 | 0.0001 | 0.0249 | 0.0001 | weak |
| 1.328 | 2 | V9 (Cl p 86% and Hg d 11%) | C1 (Cl p 96%) | 0.0482, 0.2049, 0.0780 | 0.0168 | 0.0714 | 0.0272 | allowed |
| 1.348 | 2 | V10 (Cl p 94%) | C1 (Cl p 96%) | 0.1147, 0.1348, 0.0873 | 0.0406 | 0.0477 | 0.0309 | weak |
| 1.388 | 2 | V11 (Cl p 92%) | C1 (Cl p 96%) | 0.0226, 0.1252, 0.1413 | 0.0082 | 0.0456 | 0.0515 | allowed |
| 2.671 | 1 | V1 (Cl p 97%) | C1 (Bi p 72%, Cl p 13% and Cl s 11%) | 0.0070, 0.0007, 0.0002 | 0.0049 | 0.0005 | 0.0001 | weak |

The lowest transition, at (0, 0.333, 0), goes from Cl p 96% to Cl p 96%. It is allowed, with f = 0.075 along z.

#### The spectrum

These are rows of VASP's imaginary part, every 0.1 eV and then every 0.5, on the 3×3×2 mesh, from just under the gap, before any shift.

```
  frequency dependent IMAGINARY DIELECTRIC FUNCTION (independent particle, no local field effects) density-density
     E(ev)      X         Y         Z
    0.600000    0.000867    0.001156    0.002128
    0.700000    0.043536    0.057427    0.106067
    0.800000    0.311343    0.411175    0.740092
    0.900000    0.408611    0.665340    0.851685
    1.000000    0.291356    1.137769    0.552481
    1.100000    0.353811    1.745731    0.742595
    1.200000    0.527471    2.071211    1.072825
    1.300000    0.606841    1.855644    1.219357
    1.400000    0.374955    1.498064    1.225342
    1.500000    0.162525    0.938968    0.929981
    1.600000    0.088975    0.447295    0.509144
    1.700000    0.063528    0.205439    0.257236
    1.800000    0.052830    0.147627    0.184134
    1.900000    0.055327    0.135463    0.151013
    2.000000    0.058994    0.115344    0.117640
    2.100000    0.057724    0.098671    0.102865
    2.200000    0.050965    0.109359    0.102863
    2.300000    0.031334    0.090106    0.079304
    2.400000    0.024923    0.076863    0.062219
    2.500000    0.029263    0.102526    0.083601
    2.600000    0.022981    0.140982    0.136350
    2.700000    0.023128    0.180254    0.197503
    2.800000    0.033052    0.229429    0.276113
    2.900000    0.071947    0.249263    0.289542
    3.000000    0.195521    0.282982    0.291337
    3.100000    0.412962    0.392671    0.378510
    3.200000    0.981797    0.523083    0.412810
    3.300000    1.377682    0.617659    0.454777
    3.400000    1.167492    0.632293    0.542130
    3.500000    0.995040    0.625723    0.569142
    3.600000    0.809805    0.710619    0.648573
    3.700000    0.743364    0.883380    0.988242
    3.800000    0.750345    0.803123    1.289411
    3.900000    0.955976    0.873061    1.266847
    4.000000    1.276598    1.077464    1.433299
    4.100000    1.720240    1.445450    1.987210
    4.200000    2.138491    1.834349    2.536274
    4.300000    2.900464    2.027902    2.813879
    4.400000    4.556145    2.326181    2.977692
    4.500000    4.402599    2.555504    3.142354
    4.600000    3.615843    2.965027    3.523131
    4.700000    4.338263    3.375370    4.050564
    4.800000    6.041365    4.105042    4.111156
    4.900000    6.412340    5.026968    4.110411
    5.000000    6.121428    5.468951    4.285990
    5.100000    6.716401    5.707971    4.169095
    5.200000    7.741166    6.042099    4.129449
    5.300000    9.528111    6.633901    4.187238
    5.400000   10.949991    7.424218    4.487798
    5.500000    9.789418    7.112984    5.043476
    5.600000    9.179812    6.909779    5.625704
    5.700000    9.106630    6.370702    6.108909
    5.800000    8.449641    6.180262    6.515997
    5.900000    7.567566    6.412223    6.274129
    6.000000    7.050442    6.366438    5.411328
    6.100000    6.819228    5.512848    5.431860
    6.200000    7.002718    5.130000    4.929728
    6.300000    6.496405    4.899496    4.870726
    6.400000    6.084590    4.355584    5.133481
    6.500000    5.055992    3.963566    4.668720
    6.600000    4.237544    3.733758    4.085850
    6.700000    3.957780    3.513848    3.916760
    6.800000    3.884134    3.144532    3.082357
    6.900000    3.561737    2.441042    2.141658
    7.000000    3.379038    1.909043    1.711021
    7.100000    3.145547    1.808495    1.604309
    7.200000    2.781741    2.037792    1.746673
    7.300000    2.319661    2.007934    1.787153
    7.400000    1.851022    1.674858    1.839170
    7.500000    1.594789    1.533755    1.803566
    7.600000    1.634595    1.715341    1.878851
    7.700000    1.830095    1.975048    1.812851
    7.800000    1.889715    1.882105    1.869119
    7.900000    2.047986    1.922566    2.299315
    8.000000    2.273518    2.036527    2.532716
    8.100000    3.177942    2.102469    2.734623
    8.200000    5.271369    2.495804    2.989236
    8.300000    4.397358    2.631365    3.629277
    8.400000    3.035866    2.196966    3.885440
    8.500000    2.164587    1.733209    3.273030
    8.600000    2.024779    1.594189    3.040397
    8.700000    2.117597    1.565663    3.131367
    8.800000    1.409464    1.237125    2.054065
    8.900000    1.030699    1.142600    1.389214
    9.000000    0.991855    1.239082    1.234503
    9.100000    1.009380    1.347622    1.309442
    9.200000    1.115133    1.343867    1.312402
    9.300000    1.287279    1.298605    1.305814
    9.400000    1.349318    1.271412    1.356690
    9.500000    1.461612    1.287718    1.375752
    9.600000    1.621786    1.376567    1.509789
    9.700000    1.730833    1.493350    1.675376
    9.800000    1.806604    1.667186    1.827026
    9.900000    1.956681    1.778891    1.919724
   10.000000    2.125390    1.948419    2.017466
   10.100000    2.236200    2.181721    2.200661
   10.200000    2.441400    2.335355    2.425427
   10.300000    2.700456    2.619281    2.597075
   10.400000    2.744524    2.833653    2.848345
   10.500000    2.622655    2.975844    3.053836
   10.600000    2.766893    3.202414    3.157641
   10.700000    3.021908    3.487884    3.522883
   10.800000    3.220318    3.564098    3.621161
   11.000000    3.097016    3.373821    3.611206
   11.500000    3.580769    3.472895    3.650031
   12.000000    3.273215    3.520235    3.529885
   12.500000    3.108386    3.423263    3.252612
   13.000000    2.753462    3.255057    2.898308
   13.500000    2.579698    3.144813    2.705170
   14.000000    2.527165    2.894406    2.354549
   14.500000    2.049817    2.104576    2.266109
   15.000000    1.735540    1.848276    2.012457
   15.500000    1.410407    1.646461    1.619933
   16.000000    1.298158    1.477628    1.484440
   16.500000    1.239973    1.355664    1.324366
   17.000000    1.160850    1.228469    1.179120
   17.500000    1.038883    1.068117    1.033788
   18.000000    0.915536    0.958991    0.951156
   18.500000    0.802133    0.846730    0.875043
   19.000000    0.724700    0.786588    0.812725
   19.500000    0.711788    0.724614    0.705061
   20.000000    0.587368    0.595798    0.625797
   20.500000    0.507581    0.552290    0.566134
   21.000000    0.443210    0.500349    0.495103
   21.500000    0.411573    0.471085    0.458867
   22.000000    0.384767    0.442840    0.412937
   22.500000    0.343766    0.394565    0.381180
   23.000000    0.315282    0.360752    0.345334
   23.500000    0.290289    0.328590    0.325667
   24.000000    0.260340    0.290986    0.302084
```

Every transition under 30 eV was moved up by the 0.874 eV that brings the gap to HSE06's, with its dipole kept, and ε₁ was found again. That takes the mean static permittivity from 4.79 to 4.23, with principal values from 3.73 to 4.67.

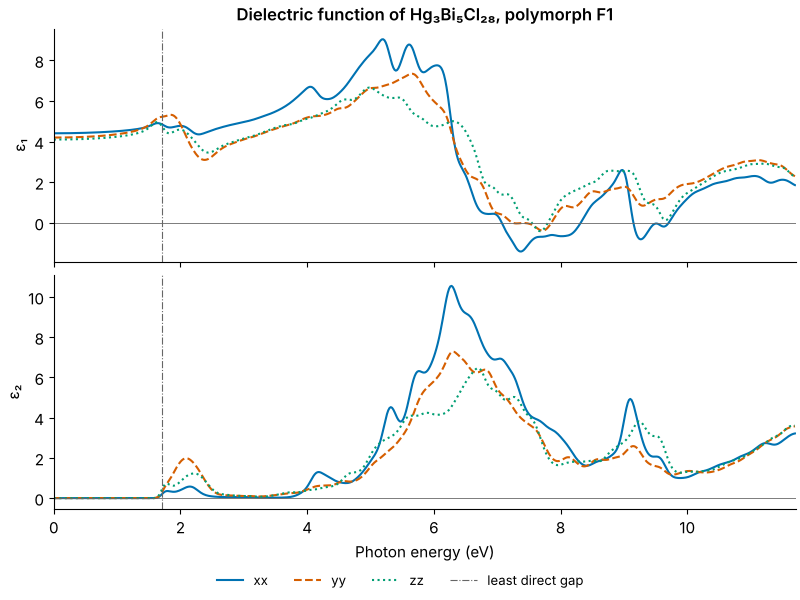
The real (top) and imaginary (bottom) diagonal parts of the dielectric tensor from independent transitions in r²SCAN+rVV10, moved up by 0.87 eV to HSE06's gap, smoothed by 0.05 eV.

The table gives the tensor that results, in the axes above, each value as a mean over 0.02 eV. The complex index is n + ik = √ε, the absorption coefficient is α = 4πk/λ, and the reflectance face on is |(√ε − 1)/(√ε + 1)|². In the table n, k and α are those of the mean of the tensor's diagonal, and R is the mean over its three principal polarisations.

| Energy (eV) | ε₁ xx | ε₁ yy | ε₁ zz | ε₁ xy | ε₁ xz | ε₁ yz | ε₂ xx | ε₂ yy | ε₂ zz | ε₂ xy | ε₂ xz | ε₂ yz | n | k | α (1/µm) | R (%) |
| --- | --- | --- | --- | --- | --- | --- | --- | --- | --- | --- | --- | --- | --- | --- | --- | --- |
| 0.0 | 4.41 | 4.20 | 4.10 | 0.14 | -0.09 | -0.41 | 0.00 | 0.00 | 0.00 | 0.00 | 0.00 | 0.00 | 2.058 | 0.000 | 0.00 | 11.9 |
| 0.5 | 4.43 | 4.23 | 4.13 | 0.14 | -0.09 | -0.43 | 0.00 | 0.00 | 0.00 | 0.00 | 0.00 | 0.00 | 2.065 | 0.000 | 0.00 | 12.0 |
| 0.8 | 4.47 | 4.29 | 4.18 | 0.14 | -0.09 | -0.46 | 0.00 | 0.00 | 0.00 | 0.00 | 0.00 | 0.00 | 2.077 | 0.000 | 0.00 | 12.2 |
| 0.9 | 4.49 | 4.32 | 4.21 | 0.13 | -0.09 | -0.48 | 0.00 | 0.00 | 0.00 | 0.00 | 0.00 | 0.00 | 2.083 | 0.000 | 0.00 | 12.3 |
| 1.0 | 4.51 | 4.36 | 4.24 | 0.13 | -0.09 | -0.50 | 0.00 | 0.00 | 0.00 | 0.00 | 0.00 | 0.00 | 2.090 | 0.000 | 0.00 | 12.4 |
| 1.1 | 4.53 | 4.40 | 4.28 | 0.13 | -0.09 | -0.53 | 0.00 | 0.00 | 0.00 | 0.00 | 0.00 | 0.00 | 2.099 | 0.000 | 0.00 | 12.5 |
| 1.2 | 4.57 | 4.46 | 4.32 | 0.12 | -0.09 | -0.57 | 0.00 | 0.00 | 0.00 | 0.00 | 0.00 | 0.00 | 2.110 | 0.000 | 0.00 | 12.7 |
| 1.3 | 4.61 | 4.53 | 4.39 | 0.12 | -0.10 | -0.62 | 0.00 | 0.00 | 0.00 | 0.00 | 0.00 | 0.00 | 2.124 | 0.000 | 0.00 | 12.9 |
| 1.4 | 4.66 | 4.64 | 4.48 | 0.12 | -0.11 | -0.69 | 0.00 | 0.00 | 0.00 | 0.00 | 0.00 | 0.00 | 2.143 | 0.000 | 0.00 | 13.2 |
| 1.5 | 4.75 | 4.80 | 4.65 | 0.13 | -0.16 | -0.83 | 0.00 | 0.00 | 0.00 | 0.00 | 0.00 | 0.00 | 2.175 | 0.000 | 0.00 | 13.6 |
| 1.6 | 4.91 | 5.09 | 4.99 | 0.18 | -0.27 | -1.10 | 0.00 | 0.00 | 0.00 | 0.00 | 0.00 | 0.00 | 2.235 | 0.000 | 0.00 | 14.4 |
| 1.7 | 4.89 | 5.23 | 4.84 | -0.06 | -0.03 | -1.05 | 0.00 | 0.00 | 0.00 | 0.00 | 0.00 | 0.00 | 2.233 | 0.000 | 0.00 | 14.4 |
| 1.8 | 4.67 | 5.28 | 4.32 | -0.49 | 0.50 | -0.78 | 0.37 | 0.74 | 0.73 | 0.03 | -0.26 | -0.61 | 2.186 | 0.140 | 2.55 | 13.9 |
| 1.9 | 4.72 | 5.32 | 4.51 | -0.40 | 0.49 | -0.93 | 0.29 | 1.33 | 0.58 | -0.39 | 0.16 | -0.75 | 2.209 | 0.165 | 3.19 | 14.4 |
| 2.0 | 4.79 | 4.88 | 4.62 | -0.24 | 0.38 | -0.85 | 0.39 | 1.84 | 0.82 | -0.61 | 0.40 | -1.11 | 2.196 | 0.232 | 4.70 | 14.7 |
| 2.1 | 4.71 | 4.17 | 4.45 | 0.01 | 0.18 | -0.46 | 0.57 | 2.04 | 1.13 | -0.84 | 0.65 | -1.41 | 2.128 | 0.293 | 6.23 | 14.6 |
| 2.2 | 4.43 | 3.57 | 4.11 | 0.47 | -0.22 | 0.02 | 0.57 | 1.79 | 1.25 | -0.84 | 0.70 | -1.41 | 2.031 | 0.296 | 6.61 | 14.0 |
| 2.3 | 4.33 | 3.16 | 3.71 | 0.74 | -0.46 | 0.45 | 0.30 | 1.36 | 1.17 | -0.52 | 0.46 | -1.20 | 1.947 | 0.242 | 5.64 | 12.8 |
| 2.4 | 4.45 | 3.07 | 3.44 | 0.73 | -0.49 | 0.69 | 0.14 | 0.80 | 0.82 | -0.25 | 0.25 | -0.78 | 1.917 | 0.153 | 3.71 | 11.1 |
| 2.5 | 4.56 | 3.26 | 3.48 | 0.64 | -0.45 | 0.63 | 0.08 | 0.37 | 0.43 | -0.09 | 0.10 | -0.37 | 1.942 | 0.075 | 1.91 | 10.4 |
| 2.6 | 4.66 | 3.54 | 3.68 | 0.55 | -0.38 | 0.43 | 0.06 | 0.18 | 0.22 | -0.03 | 0.03 | -0.17 | 1.991 | 0.039 | 1.02 | 10.9 |
| 2.7 | 4.75 | 3.76 | 3.85 | 0.49 | -0.32 | 0.28 | 0.05 | 0.14 | 0.17 | -0.01 | 0.00 | -0.13 | 2.029 | 0.030 | 0.83 | 11.5 |
| 2.8 | 4.83 | 3.89 | 3.95 | 0.46 | -0.28 | 0.20 | 0.06 | 0.13 | 0.14 | -0.02 | 0.00 | -0.11 | 2.055 | 0.027 | 0.76 | 11.8 |
| 2.9 | 4.89 | 4.00 | 4.06 | 0.44 | -0.26 | 0.13 | 0.06 | 0.11 | 0.11 | -0.02 | 0.00 | -0.08 | 2.077 | 0.023 | 0.67 | 12.2 |
| 3.0 | 4.96 | 4.11 | 4.15 | 0.43 | -0.24 | 0.07 | 0.06 | 0.10 | 0.10 | -0.03 | 0.01 | -0.07 | 2.100 | 0.021 | 0.63 | 12.5 |
| 3.1 | 5.03 | 4.20 | 4.23 | 0.44 | -0.25 | 0.04 | 0.05 | 0.11 | 0.10 | -0.04 | 0.03 | -0.09 | 2.118 | 0.020 | 0.63 | 12.8 |
| 3.2 | 5.13 | 4.29 | 4.32 | 0.46 | -0.26 | 0.01 | 0.03 | 0.08 | 0.07 | -0.02 | 0.02 | -0.06 | 2.140 | 0.014 | 0.45 | 13.1 |
| 3.3 | 5.24 | 4.41 | 4.45 | 0.46 | -0.26 | -0.05 | 0.03 | 0.08 | 0.07 | -0.01 | 0.01 | -0.06 | 2.168 | 0.014 | 0.45 | 13.5 |
| 3.4 | 5.34 | 4.53 | 4.58 | 0.47 | -0.25 | -0.09 | 0.03 | 0.11 | 0.10 | -0.01 | 0.00 | -0.09 | 2.195 | 0.018 | 0.62 | 13.9 |
| 3.5 | 5.48 | 4.63 | 4.69 | 0.49 | -0.24 | -0.12 | 0.02 | 0.15 | 0.15 | -0.02 | 0.01 | -0.14 | 2.221 | 0.024 | 0.87 | 14.3 |
| 3.6 | 5.63 | 4.73 | 4.78 | 0.52 | -0.25 | -0.12 | 0.02 | 0.19 | 0.22 | -0.02 | 0.01 | -0.19 | 2.247 | 0.032 | 1.16 | 14.7 |
| 3.7 | 5.82 | 4.81 | 4.83 | 0.56 | -0.25 | -0.08 | 0.04 | 0.24 | 0.29 | -0.01 | 0.01 | -0.24 | 2.271 | 0.042 | 1.58 | 15.0 |
| 3.8 | 6.07 | 4.91 | 4.88 | 0.62 | -0.24 | -0.03 | 0.09 | 0.25 | 0.28 | 0.00 | 0.01 | -0.22 | 2.300 | 0.046 | 1.75 | 15.4 |
| 3.9 | 6.35 | 5.07 | 5.03 | 0.71 | -0.22 | -0.02 | 0.24 | 0.30 | 0.30 | 0.06 | 0.02 | -0.22 | 2.342 | 0.060 | 2.39 | 16.0 |
| 4.0 | 6.66 | 5.19 | 5.12 | 0.84 | -0.20 | 0.07 | 0.51 | 0.42 | 0.40 | 0.19 | 0.08 | -0.20 | 2.381 | 0.093 | 3.79 | 16.6 |
| 4.1 | 6.71 | 5.26 | 5.21 | 0.78 | -0.29 | 0.06 | 1.17 | 0.56 | 0.42 | 0.54 | 0.19 | -0.06 | 2.397 | 0.149 | 6.20 | 16.9 |
| 4.2 | 6.19 | 5.25 | 5.36 | 0.40 | -0.43 | -0.05 | 1.33 | 0.62 | 0.48 | 0.58 | 0.14 | -0.07 | 2.373 | 0.171 | 7.28 | 16.8 |
| 4.3 | 6.08 | 5.33 | 5.47 | 0.30 | -0.47 | -0.04 | 1.12 | 0.63 | 0.55 | 0.41 | 0.09 | -0.12 | 2.377 | 0.162 | 7.05 | 16.8 |
| 4.4 | 6.12 | 5.46 | 5.65 | 0.28 | -0.55 | -0.01 | 0.93 | 0.62 | 0.58 | 0.30 | 0.00 | -0.09 | 2.401 | 0.149 | 6.62 | 17.1 |
| 4.5 | 6.37 | 5.66 | 5.94 | 0.36 | -0.53 | -0.03 | 0.79 | 0.79 | 0.72 | 0.25 | -0.09 | -0.01 | 2.452 | 0.156 | 7.12 | 17.8 |
| 4.6 | 6.69 | 5.63 | 6.11 | 0.35 | -0.52 | -0.14 | 0.73 | 0.86 | 1.10 | 0.26 | -0.13 | 0.00 | 2.485 | 0.181 | 8.42 | 18.3 |
| 4.7 | 7.13 | 5.84 | 6.01 | 0.35 | -0.51 | -0.21 | 0.78 | 0.80 | 1.28 | 0.20 | -0.17 | -0.06 | 2.522 | 0.189 | 9.03 | 18.8 |
| 4.8 | 7.58 | 6.15 | 6.18 | 0.44 | -0.52 | -0.21 | 1.03 | 0.91 | 1.28 | 0.14 | -0.19 | -0.13 | 2.584 | 0.208 | 10.11 | 19.7 |
| 4.9 | 7.98 | 6.46 | 6.55 | 0.61 | -0.55 | -0.19 | 1.38 | 1.16 | 1.54 | 0.21 | -0.25 | -0.19 | 2.657 | 0.256 | 12.70 | 20.8 |
| 5.0 | 8.31 | 6.66 | 6.70 | 0.63 | -0.55 | -0.14 | 1.85 | 1.57 | 2.16 | 0.46 | -0.32 | -0.19 | 2.709 | 0.343 | 17.40 | 21.8 |
| 5.1 | 8.68 | 6.63 | 6.47 | 0.44 | -0.56 | -0.16 | 2.27 | 1.88 | 2.62 | 0.56 | -0.42 | -0.21 | 2.726 | 0.414 | 21.41 | 22.3 |
| 5.2 | 9.24 | 6.75 | 6.27 | 0.29 | -0.50 | -0.06 | 3.33 | 2.10 | 2.87 | 0.57 | -0.57 | -0.22 | 2.769 | 0.500 | 26.33 | 23.2 |
| 5.3 | 8.28 | 6.81 | 6.14 | 0.08 | -0.29 | -0.10 | 4.79 | 2.40 | 3.02 | 0.39 | -0.65 | -0.10 | 2.732 | 0.622 | 33.43 | 23.5 |
| 5.4 | 7.24 | 6.97 | 6.16 | 0.25 | -0.17 | -0.15 | 4.08 | 2.66 | 3.20 | 0.10 | -0.53 | -0.20 | 2.678 | 0.618 | 33.84 | 23.0 |
| 5.5 | 8.11 | 7.12 | 6.17 | 0.51 | -0.18 | -0.07 | 3.65 | 3.07 | 3.69 | 0.15 | -0.52 | -0.15 | 2.744 | 0.632 | 35.26 | 23.8 |
| 5.6 | 8.97 | 7.30 | 5.68 | 0.59 | -0.08 | -0.14 | 4.78 | 3.54 | 4.12 | 0.34 | -0.53 | -0.15 | 2.804 | 0.740 | 42.00 | 25.2 |
| 5.7 | 8.32 | 7.37 | 5.29 | 0.52 | -0.01 | -0.05 | 6.29 | 4.39 | 4.07 | 0.41 | -0.44 | -0.14 | 2.788 | 0.882 | 50.96 | 26.0 |
| 5.8 | 7.30 | 6.87 | 5.20 | 0.59 | -0.04 | -0.16 | 6.27 | 5.17 | 4.16 | 0.41 | -0.37 | 0.03 | 2.715 | 0.958 | 56.29 | 26.0 |
| 5.9 | 7.53 | 6.33 | 4.89 | 0.58 | -0.06 | -0.37 | 6.26 | 5.52 | 4.27 | 0.59 | -0.36 | -0.11 | 2.690 | 0.994 | 59.45 | 26.1 |
| 6.0 | 7.75 | 5.97 | 4.73 | 0.50 | 0.00 | -0.27 | 6.97 | 5.80 | 4.15 | 0.51 | -0.37 | -0.26 | 2.692 | 1.047 | 63.68 | 26.5 |
| 6.1 | 7.78 | 5.71 | 4.77 | 0.75 | 0.02 | -0.19 | 8.11 | 6.16 | 4.15 | 0.62 | -0.23 | -0.20 | 2.714 | 1.131 | 69.94 | 27.4 |
| 6.2 | 6.95 | 5.34 | 4.88 | 0.60 | -0.15 | -0.28 | 10.11 | 6.85 | 4.23 | 1.00 | -0.18 | -0.05 | 2.722 | 1.297 | 81.53 | 29.1 |
| 6.3 | 4.18 | 4.13 | 5.04 | 0.37 | -0.17 | -0.62 | 10.73 | 7.42 | 4.63 | 0.98 | -0.36 | -0.13 | 2.575 | 1.475 | 94.20 | 30.7 |
| 6.4 | 2.86 | 3.24 | 4.90 | 0.24 | -0.05 | -0.64 | 9.53 | 7.03 | 5.19 | 1.11 | -0.27 | -0.56 | 2.428 | 1.493 | 96.83 | 30.4 |
| 6.5 | 2.43 | 2.56 | 4.55 | -0.09 | -0.21 | -0.48 | 9.17 | 6.80 | 5.77 | 0.89 | -0.20 | -0.71 | 2.355 | 1.539 | 101.37 | 30.8 |
| 6.6 | 1.48 | 2.23 | 3.90 | 0.15 | -0.37 | -0.33 | 8.99 | 6.28 | 6.18 | 0.66 | -0.33 | -0.91 | 2.250 | 1.589 | 106.31 | 31.0 |
| 6.7 | 0.63 | 2.14 | 3.01 | 0.26 | -0.27 | -0.04 | 8.20 | 6.22 | 6.61 | 0.91 | -0.70 | -1.02 | 2.145 | 1.634 | 110.96 | 31.4 |
| 6.8 | 0.45 | 1.69 | 1.84 | 0.08 | 0.12 | 0.30 | 7.39 | 6.45 | 5.98 | 1.00 | -0.61 | -0.92 | 2.008 | 1.645 | 113.39 | 31.4 |
| 6.9 | 0.42 | 0.73 | 1.87 | 0.04 | 0.12 | 0.42 | 6.92 | 6.17 | 5.39 | 0.92 | -0.31 | -0.72 | 1.904 | 1.618 | 113.15 | 30.9 |
| 7.0 | 0.47 | 0.45 | 1.51 | 0.14 | -0.14 | 0.53 | 6.89 | 5.37 | 5.35 | 1.11 | -0.30 | -0.56 | 1.835 | 1.600 | 113.49 | 30.5 |
| 7.1 | -0.23 | 0.39 | 1.36 | -0.18 | -0.11 | 0.58 | 6.93 | 5.10 | 4.83 | 1.35 | -0.50 | -0.29 | 1.754 | 1.603 | 115.33 | 30.5 |
| 7.2 | -0.70 | 0.05 | 1.44 | -0.44 | 0.00 | 0.35 | 6.38 | 4.76 | 4.95 | 1.26 | -0.51 | -0.09 | 1.678 | 1.598 | 116.60 | 30.6 |
| 7.3 | -1.30 | -0.05 | 0.81 | -0.68 | 0.01 | 0.24 | 5.88 | 4.23 | 5.09 | 1.28 | -0.47 | -0.14 | 1.563 | 1.620 | 119.86 | 31.3 |
| 7.4 | -1.46 | 0.00 | 0.21 | -1.08 | 0.00 | 0.15 | 4.77 | 3.89 | 4.47 | 1.05 | -0.57 | -0.17 | 1.410 | 1.552 | 116.39 | 30.6 |
| 7.5 | -1.02 | -0.03 | 0.21 | -1.21 | 0.14 | 0.17 | 4.12 | 3.67 | 4.06 | 0.62 | -0.58 | -0.27 | 1.357 | 1.456 | 110.67 | 29.1 |
| 7.6 | -0.70 | -0.18 | -0.27 | -1.13 | 0.16 | 0.23 | 3.94 | 3.47 | 3.76 | 0.26 | -0.56 | -0.22 | 1.297 | 1.436 | 110.64 | 29.4 |
| 7.7 | -0.70 | -0.44 | -0.49 | -0.96 | 0.30 | 0.20 | 3.81 | 2.96 | 2.79 | 0.03 | -0.61 | -0.21 | 1.160 | 1.374 | 107.26 | 29.2 |
| 7.8 | -0.63 | -0.28 | -0.01 | -0.77 | 0.46 | 0.26 | 3.48 | 2.26 | 1.98 | -0.16 | -0.50 | -0.21 | 1.069 | 1.204 | 95.21 | 24.9 |
| 7.9 | -0.59 | 0.23 | 0.59 | -0.49 | 0.51 | 0.26 | 3.37 | 1.85 | 1.65 | -0.22 | -0.32 | -0.12 | 1.088 | 1.052 | 84.25 | 19.8 |
| 8.0 | -0.68 | 0.73 | 1.14 | -0.26 | 0.43 | 0.23 | 3.05 | 1.83 | 1.64 | -0.12 | -0.17 | -0.11 | 1.141 | 0.951 | 77.14 | 17.5 |
| 8.1 | -0.65 | 0.87 | 1.39 | -0.24 | 0.34 | 0.24 | 2.68 | 2.08 | 1.77 | 0.08 | -0.14 | -0.04 | 1.179 | 0.923 | 75.81 | 17.5 |
| 8.2 | -0.53 | 0.71 | 1.56 | -0.31 | 0.32 | 0.14 | 2.18 | 1.93 | 1.80 | 0.10 | -0.13 | 0.04 | 1.148 | 0.859 | 71.42 | 16.8 |
| 8.3 | -0.10 | 0.93 | 1.67 | -0.34 | 0.29 | 0.05 | 1.77 | 1.63 | 1.83 | 0.10 | -0.13 | 0.00 | 1.175 | 0.741 | 62.34 | 13.6 |
| 8.4 | 0.43 | 1.31 | 1.85 | -0.46 | 0.33 | 0.02 | 1.57 | 1.54 | 1.81 | 0.01 | -0.12 | -0.02 | 1.270 | 0.645 | 54.95 | 10.9 |
| 8.5 | 0.94 | 1.60 | 1.97 | -0.37 | 0.36 | 0.00 | 1.69 | 1.81 | 1.90 | -0.29 | -0.01 | -0.04 | 1.387 | 0.649 | 55.93 | 10.1 |
| 8.6 | 1.16 | 1.48 | 2.13 | -0.04 | 0.28 | -0.06 | 1.85 | 1.97 | 1.78 | -0.30 | 0.11 | 0.00 | 1.422 | 0.657 | 57.30 | 10.0 |
| 8.7 | 1.44 | 1.53 | 2.54 | 0.06 | 0.14 | -0.20 | 1.92 | 1.87 | 1.99 | -0.20 | 0.19 | -0.12 | 1.500 | 0.642 | 56.65 | 10.2 |
| 8.8 | 1.78 | 1.66 | 2.57 | 0.23 | -0.02 | -0.13 | 2.10 | 1.96 | 2.37 | -0.24 | 0.17 | -0.23 | 1.572 | 0.681 | 60.78 | 11.3 |
| 8.9 | 2.26 | 1.67 | 2.53 | 0.64 | -0.17 | -0.14 | 2.37 | 2.04 | 2.58 | -0.12 | 0.13 | -0.22 | 1.633 | 0.713 | 64.33 | 12.6 |
| 9.0 | 2.89 | 1.82 | 2.54 | 0.95 | -0.35 | -0.21 | 3.77 | 2.17 | 2.78 | 0.64 | 0.02 | -0.27 | 1.761 | 0.825 | 75.26 | 15.1 |
| 9.1 | 0.87 | 1.63 | 2.58 | 0.19 | -0.54 | -0.35 | 5.34 | 2.59 | 3.12 | 1.27 | -0.30 | -0.47 | 1.695 | 1.086 | 100.21 | 19.1 |
| 9.2 | -0.76 | 1.06 | 2.20 | -0.36 | -0.23 | -0.05 | 4.01 | 2.58 | 3.84 | 1.06 | -0.85 | -0.95 | 1.485 | 1.171 | 109.20 | 21.1 |
| 9.3 | -0.86 | 0.77 | 1.16 | -0.67 | 0.30 | 0.44 | 2.71 | 2.02 | 3.72 | 0.65 | -0.54 | -0.60 | 1.265 | 1.115 | 105.07 | 20.8 |
| 9.4 | -0.31 | 0.99 | 0.92 | -0.48 | -0.01 | 0.23 | 2.09 | 1.69 | 3.15 | 0.38 | -0.33 | -0.42 | 1.205 | 0.958 | 91.26 | 17.6 |
| 9.5 | 0.05 | 1.17 | 0.94 | -0.36 | -0.11 | 0.22 | 2.06 | 1.58 | 3.08 | 0.47 | -0.83 | -0.64 | 1.240 | 0.905 | 87.10 | 15.4 |
| 9.6 | -0.23 | 1.14 | 0.19 | -0.64 | 0.72 | 0.66 | 1.98 | 1.50 | 2.92 | 0.57 | -1.03 | -0.68 | 1.125 | 0.949 | 92.33 | 16.5 |
| 9.7 | -0.08 | 1.33 | 0.13 | -0.75 | 0.98 | 0.77 | 1.25 | 1.18 | 1.81 | 0.22 | -0.25 | -0.21 | 0.986 | 0.716 | 70.42 | 17.5 |
| 9.8 | 0.47 | 1.66 | 0.72 | -0.59 | 0.64 | 0.56 | 1.01 | 1.16 | 1.32 | 0.06 | 0.03 | -0.05 | 1.108 | 0.525 | 52.11 | 12.4 |
| 9.9 | 0.87 | 1.86 | 1.22 | -0.48 | 0.45 | 0.45 | 0.99 | 1.27 | 1.24 | 0.05 | 0.01 | -0.03 | 1.239 | 0.471 | 47.30 | 7.9 |
| 10.0 | 1.19 | 1.91 | 1.48 | -0.44 | 0.43 | 0.40 | 1.02 | 1.36 | 1.32 | 0.04 | -0.04 | -0.03 | 1.321 | 0.468 | 47.42 | 7.1 |
| 10.1 | 1.48 | 1.94 | 1.65 | -0.40 | 0.46 | 0.37 | 1.16 | 1.34 | 1.31 | 0.04 | 0.02 | -0.05 | 1.379 | 0.460 | 47.07 | 7.0 |
| 10.2 | 1.60 | 2.05 | 1.87 | -0.40 | 0.38 | 0.40 | 1.31 | 1.29 | 1.32 | 0.03 | 0.09 | -0.03 | 1.431 | 0.456 | 47.13 | 7.1 |
| 10.3 | 1.75 | 2.22 | 2.04 | -0.37 | 0.32 | 0.35 | 1.37 | 1.27 | 1.36 | -0.02 | 0.07 | 0.02 | 1.484 | 0.449 | 46.89 | 7.2 |
| 10.4 | 1.90 | 2.40 | 2.26 | -0.31 | 0.31 | 0.34 | 1.50 | 1.31 | 1.40 | -0.02 | 0.08 | -0.01 | 1.547 | 0.454 | 47.80 | 7.8 |
| 10.5 | 1.98 | 2.57 | 2.45 | -0.29 | 0.28 | 0.34 | 1.66 | 1.40 | 1.55 | 0.03 | 0.08 | 0.04 | 1.601 | 0.480 | 51.03 | 8.7 |
| 10.6 | 2.03 | 2.74 | 2.55 | -0.32 | 0.31 | 0.29 | 1.75 | 1.54 | 1.72 | 0.02 | 0.11 | 0.04 | 1.643 | 0.508 | 54.61 | 9.5 |
| 10.7 | 2.14 | 2.81 | 2.59 | -0.29 | 0.25 | 0.31 | 1.83 | 1.71 | 1.85 | -0.01 | 0.16 | 0.03 | 1.674 | 0.537 | 58.28 | 10.1 |
| 10.8 | 2.22 | 2.90 | 2.67 | -0.30 | 0.21 | 0.31 | 2.02 | 1.81 | 1.94 | 0.01 | 0.14 | 0.07 | 1.708 | 0.563 | 61.60 | 10.8 |
| 10.9 | 2.22 | 3.03 | 2.78 | -0.31 | 0.20 | 0.33 | 2.15 | 2.01 | 2.05 | -0.03 | 0.15 | 0.08 | 1.741 | 0.594 | 65.66 | 11.6 |
| 11.0 | 2.29 | 3.03 | 2.90 | -0.29 | 0.16 | 0.33 | 2.28 | 2.22 | 2.27 | -0.07 | 0.20 | 0.19 | 1.773 | 0.636 | 70.89 | 12.4 |
| 11.1 | 2.31 | 3.09 | 2.89 | -0.21 | 0.06 | 0.22 | 2.51 | 2.40 | 2.47 | -0.10 | 0.18 | 0.25 | 1.799 | 0.684 | 76.99 | 13.3 |
| 11.2 | 2.15 | 3.06 | 2.92 | -0.16 | 0.03 | 0.13 | 2.75 | 2.69 | 2.66 | -0.06 | 0.12 | 0.26 | 1.808 | 0.747 | 84.75 | 14.4 |
| 11.3 | 1.94 | 2.94 | 2.88 | -0.14 | 0.06 | 0.01 | 2.71 | 2.88 | 2.92 | -0.03 | 0.09 | 0.20 | 1.792 | 0.791 | 90.58 | 15.0 |
| 11.4 | 2.04 | 2.88 | 2.74 | -0.11 | 0.03 | 0.00 | 2.63 | 3.01 | 3.07 | 0.02 | 0.13 | 0.14 | 1.791 | 0.811 | 93.67 | 15.2 |
| 11.5 | 2.14 | 2.82 | 2.76 | -0.15 | -0.05 | -0.08 | 2.84 | 3.29 | 3.24 | 0.10 | 0.07 | 0.09 | 1.819 | 0.859 | 100.09 | 16.2 |
| 11.6 | 2.06 | 2.52 | 2.54 | -0.23 | -0.03 | -0.07 | 3.09 | 3.51 | 3.59 | 0.07 | -0.02 | -0.04 | 1.805 | 0.941 | 110.58 | 17.5 |
| 11.7 | 1.80 | 2.23 | 2.19 | -0.21 | 0.03 | 0.00 | 3.23 | 3.58 | 3.59 | 0.02 | -0.03 | -0.10 | 1.749 | 0.992 | 117.60 | 18.1 |
| 12.0 | 1.71 | 1.82 | 1.86 | -0.19 | -0.10 | 0.13 | 3.19 | 3.36 | 3.73 | 0.11 | -0.02 | -0.19 | 1.683 | 1.018 | 123.80 | 18.3 |
| 12.5 | 0.67 | 1.52 | 1.26 | -0.25 | 0.11 | 0.17 | 3.27 | 3.50 | 3.49 | 0.08 | -0.11 | 0.10 | 1.543 | 1.109 | 140.50 | 20.1 |
| 13.0 | 0.45 | 0.99 | 0.69 | -0.20 | 0.21 | 0.12 | 3.14 | 3.45 | 3.43 | -0.13 | -0.08 | 0.10 | 1.436 | 1.163 | 153.20 | 21.3 |
| 13.5 | 0.13 | 0.57 | 0.39 | -0.21 | 0.19 | 0.13 | 2.98 | 3.29 | 3.21 | -0.17 | 0.05 | 0.00 | 1.330 | 1.187 | 162.42 | 22.4 |
| 14.0 | -0.04 | 0.30 | 0.09 | -0.06 | 0.08 | 0.18 | 2.67 | 3.22 | 2.83 | -0.11 | 0.08 | 0.07 | 1.230 | 1.181 | 167.64 | 22.9 |
| 14.5 | -0.26 | -0.18 | -0.19 | -0.14 | 0.06 | -0.02 | 2.49 | 3.21 | 2.70 | -0.15 | 0.08 | 0.08 | 1.139 | 1.228 | 180.45 | 25.2 |
| 15.0 | -0.59 | -0.58 | -0.09 | -0.20 | 0.04 | -0.01 | 2.28 | 2.72 | 2.30 | 0.01 | 0.09 | -0.01 | 1.012 | 1.203 | 182.90 | 26.3 |
| 15.5 | -0.48 | -0.51 | -0.54 | -0.12 | 0.10 | 0.12 | 2.04 | 2.12 | 2.10 | -0.06 | 0.10 | 0.06 | 0.905 | 1.153 | 181.08 | 27.1 |
| 16.0 | -0.59 | -0.53 | -0.55 | -0.11 | 0.08 | 0.12 | 1.64 | 1.76 | 1.83 | -0.12 | 0.03 | 0.04 | 0.798 | 1.093 | 177.21 | 28.2 |
| 16.5 | -0.37 | -0.40 | -0.41 | -0.08 | 0.04 | 0.11 | 1.40 | 1.63 | 1.60 | -0.18 | 0.07 | 0.08 | 0.775 | 0.997 | 166.72 | 25.6 |
| 17.0 | -0.30 | -0.37 | -0.39 | -0.02 | 0.04 | 0.09 | 1.27 | 1.45 | 1.44 | -0.08 | 0.05 | 0.09 | 0.734 | 0.943 | 162.53 | 24.8 |
| 17.5 | -0.28 | -0.35 | -0.31 | -0.01 | 0.04 | 0.03 | 1.23 | 1.30 | 1.32 | -0.11 | 0.06 | 0.12 | 0.709 | 0.904 | 160.36 | 24.4 |
| 18.0 | -0.31 | -0.35 | -0.32 | 0.02 | 0.01 | 0.01 | 1.09 | 1.18 | 1.15 | -0.10 | 0.07 | 0.10 | 0.657 | 0.870 | 158.66 | 25.1 |
| 18.5 | -0.26 | -0.28 | -0.25 | 0.00 | -0.01 | 0.00 | 1.04 | 1.07 | 1.00 | -0.08 | 0.05 | 0.06 | 0.634 | 0.816 | 153.08 | 24.1 |
| 19.0 | -0.24 | -0.25 | -0.20 | 0.00 | 0.01 | -0.03 | 0.88 | 0.91 | 0.94 | -0.04 | 0.07 | 0.07 | 0.593 | 0.764 | 147.09 | 24.1 |
| 19.5 | -0.18 | -0.17 | -0.16 | 0.00 | -0.02 | -0.01 | 0.76 | 0.83 | 0.86 | -0.04 | 0.05 | 0.05 | 0.576 | 0.708 | 139.98 | 22.9 |
| 20.0 | -0.10 | -0.11 | -0.16 | 0.01 | -0.01 | -0.02 | 0.70 | 0.78 | 0.78 | -0.06 | 0.03 | 0.05 | 0.566 | 0.667 | 135.24 | 21.9 |
| 20.5 | -0.08 | -0.13 | -0.08 | 0.02 | -0.01 | -0.02 | 0.71 | 0.70 | 0.70 | -0.04 | 0.04 | 0.02 | 0.554 | 0.636 | 132.20 | 21.4 |
| 21.0 | -0.09 | -0.06 | -0.07 | -0.01 | -0.02 | 0.00 | 0.57 | 0.57 | 0.60 | -0.02 | 0.02 | 0.01 | 0.508 | 0.574 | 122.08 | 21.9 |
| 21.5 | -0.03 | 0.01 | -0.01 | 0.01 | -0.01 | -0.01 | 0.49 | 0.55 | 0.56 | -0.03 | 0.02 | 0.01 | 0.510 | 0.522 | 113.83 | 20.1 |
| 22.0 | 0.03 | 0.06 | 0.04 | -0.01 | -0.02 | 0.00 | 0.43 | 0.50 | 0.49 | -0.03 | 0.03 | 0.01 | 0.510 | 0.465 | 103.59 | 18.4 |
| 22.5 | 0.09 | 0.09 | 0.07 | 0.00 | 0.00 | 0.00 | 0.41 | 0.46 | 0.44 | -0.04 | 0.01 | 0.01 | 0.513 | 0.425 | 96.97 | 17.0 |
| 23.0 | 0.12 | 0.12 | 0.13 | 0.01 | -0.02 | 0.01 | 0.36 | 0.44 | 0.41 | -0.04 | 0.02 | 0.02 | 0.523 | 0.386 | 90.01 | 15.3 |
| 23.5 | 0.17 | 0.15 | 0.17 | 0.02 | -0.01 | -0.01 | 0.34 | 0.38 | 0.38 | -0.03 | 0.01 | 0.02 | 0.530 | 0.343 | 81.80 | 13.7 |
| 24.0 | 0.20 | 0.18 | 0.20 | 0.01 | -0.01 | 0.00 | 0.30 | 0.34 | 0.33 | -0.02 | 0.01 | 0.02 | 0.536 | 0.303 | 73.61 | 12.5 |
| 24.5 | 0.24 | 0.22 | 0.23 | 0.02 | 0.00 | -0.02 | 0.28 | 0.32 | 0.32 | -0.02 | 0.01 | 0.02 | 0.552 | 0.277 | 68.71 | 11.1 |
| 25.0 | 0.28 | 0.26 | 0.27 | 0.01 | -0.01 | -0.02 | 0.26 | 0.29 | 0.30 | -0.02 | 0.01 | 0.02 | 0.574 | 0.245 | 62.18 | 9.5 |

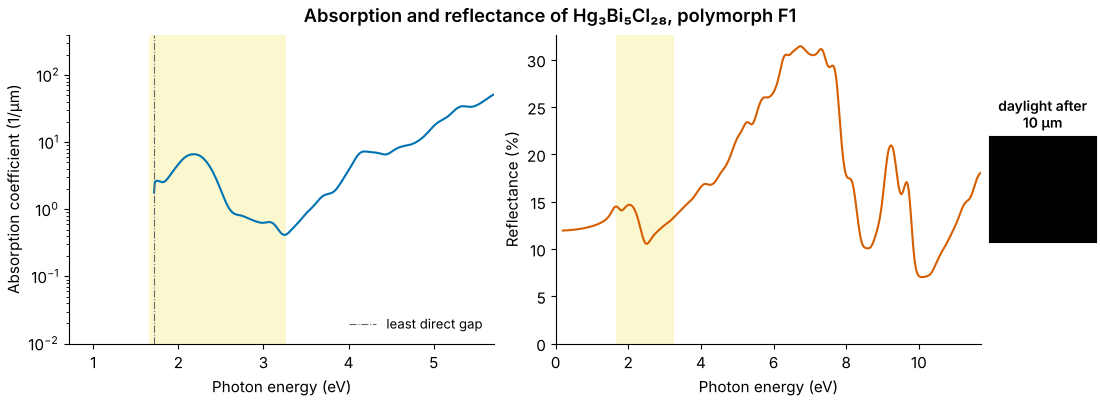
The absorption coefficient of the mean permittivity (left), and the reflectance face on as a mean over polarisations, smoothed by 0.05 eV (middle), moved up by 0.87 eV to HSE06's gap. Yellow marks the visible range. The square is the colour of daylight after 10 µm of the crystal, with no loss to reflection.

Daylight that has passed 10 µm of the crystal has the CIELAB coordinates L* 0, a* 1, b* -1, which is black. With no shift it has L* 16, a* -27, b* 23, which is dark green. Daylight and the eye are the CIE's standards, D65 and the observer of 1931.

These are the most prominent peaks of the mean ε₂ between bands below 12 eV, after smoothing by 0.1 eV. The shares are those of the transitions within 0.25 eV of each, by the shells on which they start and end.

| Energy (eV) | ε₂ | Largest shares |
| --- | --- | --- |
| 2.14 | 1.14 | Cl p → Cl p 86% |
| 6.36 | 7.32 | Cl p → Bi p 47% and Cl p → Cl p 27% |
| 9.14 | 3.35 | Cl p → Cl p 28%, Cl p → Hg p 27% and Cl p → Bi p 12% |

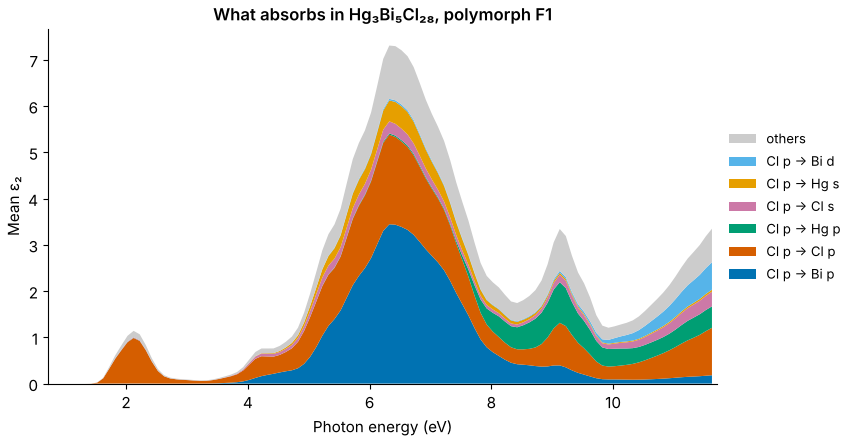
The mean ε₂, moved up by 0.87 eV to HSE06's gap, smoothed by 0.1 eV and split by the shells on which its transitions start and end. The shares are those at the coarser mesh's points, by the states' weights in the atoms' spheres.

#### Energy loss and films

A fast electron loses energy in proportion to −Im(1/ε), which peaks at a plasmon, where ε₁ passes through zero. A peak at which ε₁ stays far from zero comes from transitions between bands, and the main plasmon can lie above the range shown. Local fields, which are left out, move such peaks, and transitions above 30 eV count here only by their static part. The curve is highest near the end of its range, and isn't reliable there, since local fields can damp such a rise strongly and the calculated bands are running out.

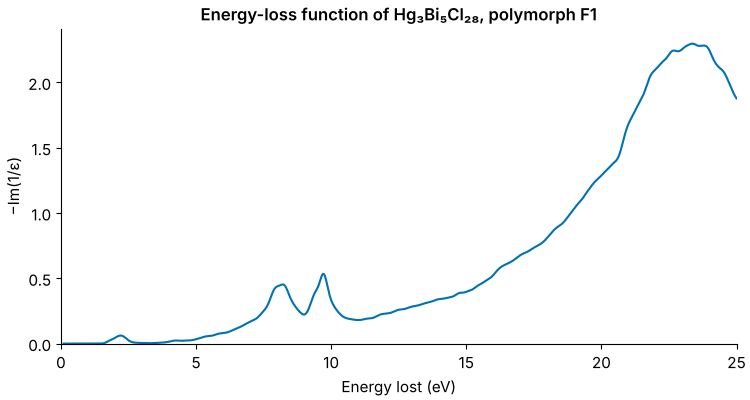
The loss function of the mean permittivity, as fast electrons would see it at small angles, moved up by 0.87 eV to HSE06's gap, smoothed by 0.1 eV.

| Peak (eV) | −Im(1/ε) | ε₁ there | ε₂ there |
| --- | --- | --- | --- |
| 8.20 | 0.45 | 0.58 | 1.97 |
| 9.72 | 0.53 | 0.56 | 1.32 |
| 23.36 | 2.30 | 0.15 | 0.37 |

A free-standing film of thickness d passes the share |(1 − r²) e^(iδ) / (1 − r² e^(2iδ))|² of the light, with r = (√ε − 1)/(√ε + 1) and δ = 2π √ε d/λ. The table gives it in %, for the mean permittivity.

| Wavelength (nm) | 50 nm | 200 nm | 1000 nm |
| --- | --- | --- | --- |
| 193 | 0.5 | 0.0 | 0.0 |
| 248 | 29.6 | 1.9 | 0.0 |
| 355 | 58.2 | 49.3 | 27.9 |
| 405 | 58.5 | 81.3 | 35.4 |
| 486 | 63.2 | 54.7 | 21.9 |
| 589 | 47.0 | 20.1 | 0.1 |
| 656 | 53.8 | 35.8 | 3.5 |
| 1064 | 81.6 | 80.2 | 98.8 |
| 1550 | 90.4 | 61.4 | 68.8 |
| 2500 | 96.1 | 68.4 | 67.0 |

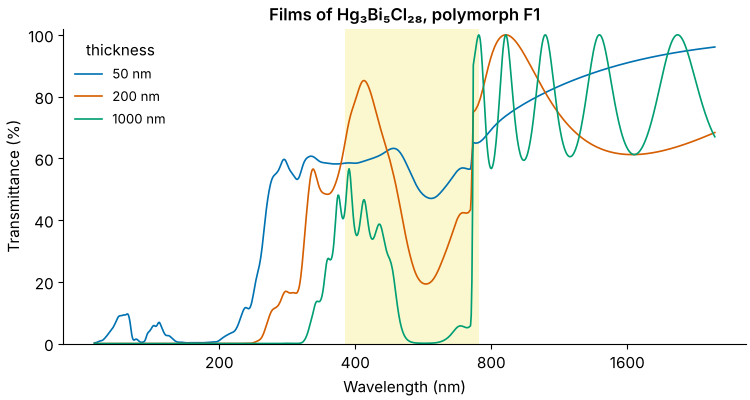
The transmittance of free-standing films of fine grains, with their interference fringes, moved up by 0.87 eV to HSE06's gap. Yellow marks the visible range.

#### Refractive index

Under the gap the principal indices are the roots of the tensor's eigenvalues, and the birefringence is the greatest less the least. The lattice's part, which lowers the index in the infrared, is left out.

| Wavelength (nm) | Least | Middle | Greatest | Mean | Birefringence |
| --- | --- | --- | --- | --- | --- |
| 1064 | 1.953 | 2.121 | 2.233 | 2.102 | 0.279 |
| 1550 | 1.942 | 2.094 | 2.187 | 2.074 | 0.246 |
| 2500 | 1.936 | 2.081 | 2.170 | 2.062 | 0.234 |
| 5000 | 1.933 | 2.075 | 2.163 | 2.057 | 0.230 |

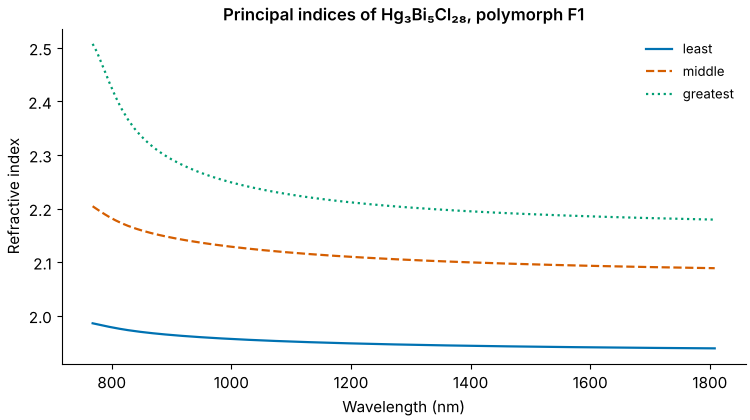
The three principal refractive indices where the crystal doesn't absorb by direct transitions, moved up by 0.87 eV to HSE06's gap. The lattice's part is left out.

Up to 1.29 eV the mean permittivity fits Sellmeier's form n² = 3.6916 + 0.5426 λ²/(λ² − 0.30452), with λ in µm, and misses by 4.9e-04 as a root mean square. From it come the group index, n − λ dn/dλ, and the dispersion of the group velocity, λ³/(2πc²) d²n/dλ². The lattice's part, which turns the dispersion negative in the infrared, is left out.

| Wavelength (nm) | Index | Group index | Dispersion (fs²/mm) |
| --- | --- | --- | --- |
| 1064 | 2.106 | 2.235 | 1078 |
| 1550 | 2.077 | 2.120 | 424 |
| 2500 | 2.064 | 2.079 | 200 |

#### As a solar absorber

A film of thickness d with a mirror behind it absorbs the share 1 − exp(−2αd) of each energy in the standard spectrum AM1.5G (ASTM G173, 1000 W/m²), which gives its short-circuit current J. Its dark current is taken as the emission of a perfect absorber with its gap of 1.6582 eV, without spin–orbit coupling, at 300 K: J₀ = 2πq (kT)³ (x² + 2x + 2) exp(−x)/(h³c²) = 1.62e-22 mA/cm², with q the electron's charge and x the gap over kT. So a weak edge lowers the current, and isn't allowed to raise the open-circuit voltage, V = kT ln(J/J₀ + 1)/q. The efficiency is the greatest power on the diode's curve, J × V × the fill factor, over the sunlight's. All the sunlight above the gap would give 23.8 mA/cm² and 29.8%, which is Shockley and Queisser's limit. Defects, reflection and transport are left out.

| Thickness (nm) | J (mA/cm²) | Share of the light above the gap (%) | V (V) | Fill factor | Efficiency (%) |
| --- | --- | --- | --- | --- | --- |
| 50 | 5.90 | 25 | 1.343 | 0.906 | 7.2 |
| 100 | 9.78 | 41 | 1.356 | 0.907 | 12.0 |
| 200 | 14.26 | 60 | 1.366 | 0.907 | 17.7 |
| 500 | 18.87 | 79 | 1.373 | 0.908 | 23.5 |
| 1000 | 20.79 | 87 | 1.376 | 0.908 | 26.0 |
| 2000 | 21.77 | 92 | 1.377 | 0.908 | 27.2 |
| 5000 | 22.07 | 93 | 1.377 | 0.908 | 27.6 |

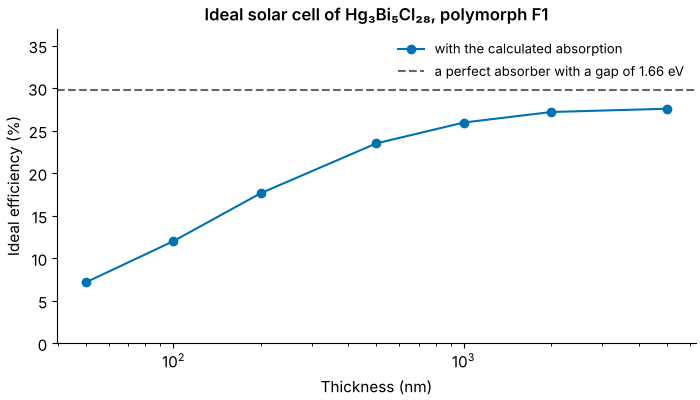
An ideal solar cell's efficiency against the film's thickness, with two passes of the light and a perfect absorber's dark current.

#### Error bars

Each value was found again from the coarser mesh's spectrum, and with the gap raised by its own error bar. Its error bar is the root of the sum of the two changes' squares. That covers the sampling of the Brillouin zone alone. The last column has each value with r²SCAN+rVV10's own gap, and so shows how much it hangs on the functional. Neither covers excitons, local fields or the lattice's motion.

|  | Finer mesh | Coarser mesh | Gap raised by its error bar | ± | With no shift |
| --- | --- | --- | --- | --- | --- |
| Mean electronic permittivity after the shift | 4.234 | 4.249 | 4.229 | 0.016 | 4.789 |
| Least principal permittivity | 3.734 | 3.743 | 3.730 | 0.010 | 4.081 |
| Greatest principal permittivity | 4.668 | 4.685 | 4.662 | 0.018 | 5.419 |
| Mean index at 1064 nm | 2.1024 | 2.1067 | 2.1006 | 0.0047 | – |
| Birefringence at 1064 nm without local fields | 0.2795 | 0.2813 | 0.2778 | 0.0025 | – |
| Energy at which absorption first reaches 1 per µm (eV) | 1.714 | 1.714 | 1.728 | 0.013 | 0.856 |
| Absorption 0.5 eV above the least direct gap (1/µm) | 6.56 | 6.81 | 6.59 | 0.26 | 3.85 |
| Absorption 1 eV above the least direct gap (1/µm) | 0.82 | 0.91 | 0.82 | 0.09 | 0.54 |
| Ideal solar efficiency of a 500 nm film (%) | 23.51 | 23.79 | 23.34 | 0.33 | 16.39 |
| Ideal solar efficiency of a 2 µm film (%) | 27.20 | 27.21 | 27.05 | 0.15 | 22.76 |
| Solar limit of a perfect absorber with the same gap (%) | 29.77 | 29.77 | 29.58 | 0.19 | 25.68 |
| Reflectance at 589 nm (%) | 14.61 | 14.55 | 14.63 | 0.06 | 13.23 |

The error bar of HSE06's gaps is the 0.0096 eV between its two meshes, and covers the mesh alone.

#### Limits

The least gap is 0.06 eV under the least direct one, and absorption between the two, which needs a phonon, a turned spin or both, is left out.

The shift rests on HSE06. Another hybrid can give another gap, which the error bars don't cover.

Local fields differ between the axes, so they can change the birefringence by far more than its error bar here. A self-consistent response to a field includes them, and this spectrum doesn't.

Gaussians at a few k-points give the absorption just above the edge as separate bumps, and what they spill under the least direct gap is cut from ε₂ but kept in ε₁. So the onset and any thin film's efficiency are rough.

Transitions within an open shell (d–d or f–f), which are weak but can set a crystal's colour, aren't described by independent electrons. Nor are the multiplets and the pull of a hole left in such a shell, so an edge that starts on one is rough.

HSE06's gap may not have fully settled, since a run with more cycles gives a slightly different one. The error bars don't cover that.

```

mean index at 1064 nm: 2.115, not 2.102 (0.6% more)
local fields are still left out, and the other values, tables and pictures keep the first bands
wall time: 1312 s on 16 CPU cores (AMD EPYC)
```

Further known sources of error: the limited number of empty bands; the electrons' incomplete convergence.

## Carrier masses of Hg3Bi5Cl28 (F1)

The bands are VASP's, in r²SCAN, with a Hubbard U where the polymorph has one.

The values are those of state F1-1, which stands for the polymorph.

### The bands

The cell, in Å, is the one relaxed in r²SCAN+rVV10, with 36 atoms. Tensors below are in its Cartesian frame, directions in square brackets are the nearest short multiples of its vectors, within 8°, and k-points are fractions of its reciprocal vectors.

```
    7.9945     0.0070     0.0713
    3.6785     8.8013     0.0765
    1.1969     3.3461    14.1949
```

The density was found in r²SCAN without spin–orbit coupling, in VASP, with plane waves to 500 eV on a 4×3×2 mesh. rVV10, which serves the forces, is left out. No Hubbard term is added. No atom of the relaxed cell has over 0.4 μB. This run started from those small moments, and the cell ended with 1.0 μB. That state is kept at every temperature. That parts the two spins' edges by 48 meV for holes and over 1.2 eV for electrons. Once heat disorders the moments both spins would count alike, which can double a band's effective density of states and add up to (k/e) ln 2 to the size of its Seebeck coefficient.

VASP printed these iterations, with the energy, its change and the residuals:

```
       N       E                     dE             d eps       ncg     rms          rms(c)
DAV:   1     0.480746041591E+04    0.48075E+04   -0.15863E+05 13200   0.187E+03
DAV:   2     0.554301788546E+03   -0.42532E+04   -0.40391E+04 11920   0.630E+02
DAV:   3    -0.570289066111E+03   -0.11246E+04   -0.10562E+04 17705   0.356E+02
DAV:   4    -0.733471988834E+03   -0.16318E+03   -0.15805E+03 20050   0.152E+02
DAV:   5    -0.742095148978E+03   -0.86232E+01   -0.84199E+01 20000   0.454E+01
DAV:   6    -0.742450527099E+03   -0.35538E+00   -0.35310E+00 18740   0.730E+00    0.498E+01
DAV:   7    -0.640296197232E+03    0.10215E+03   -0.22534E+01 16730   0.381E+01    0.386E+01
DAV:   8    -0.637522460808E+03    0.27737E+01   -0.17632E+01 19810   0.165E+01    0.202E+01
DAV:   9    -0.639183683655E+03   -0.16612E+01   -0.63227E+00 17930   0.687E+00    0.964E+00
DAV:  10    -0.637789726999E+03    0.13940E+01   -0.23464E+00 19520   0.824E+00    0.287E+00
DAV:  11    -0.637724556288E+03    0.65171E-01   -0.11822E+00 17430   0.267E+00    0.103E+00
DAV:  12    -0.637727635362E+03   -0.30791E-02   -0.72917E-02 17600   0.110E+00    0.808E-01
DAV:  13    -0.637727016127E+03    0.61923E-03   -0.91968E-03 16670   0.323E-01    0.606E-01
DAV:  14    -0.637725511063E+03    0.15051E-02   -0.57180E-03 17110   0.438E-01    0.231E-01
DAV:  15    -0.637724889117E+03    0.62195E-03   -0.50796E-03 15890   0.223E-01    0.140E-01
DAV:  16    -0.637724442328E+03    0.44679E-03   -0.15983E-03 16200   0.140E-01    0.119E-01
DAV:  17    -0.637724196783E+03    0.24554E-03   -0.22981E-04  9740   0.625E-02    0.832E-02
DAV:  18    -0.637723526650E+03    0.67013E-03   -0.66599E-04 13390   0.154E-01    0.568E-02
DAV:  19    -0.637723478288E+03    0.48363E-04   -0.68196E-04 13120   0.719E-02    0.555E-02
DAV:  20    -0.637723391203E+03    0.87085E-04   -0.93992E-05  7160   0.559E-02    0.331E-02
DAV:  21    -0.637723318804E+03    0.72399E-04   -0.12967E-04  9110   0.767E-02    0.259E-02
DAV:  22    -0.637723342462E+03   -0.23659E-04   -0.34800E-04 10950   0.555E-02    0.233E-02
DAV:  23    -0.637723341964E+03    0.49792E-06   -0.25578E-05  7000   0.298E-02
   1 F= -.63772334E+03 E0= -.63772334E+03  d E =-.124273E-31  mag=     1.0000
```

Transport needs the bands' slopes within a few kT of each edge, which a uniform mesh smooths over where a valley is narrow. So the levels were found on a 6×6×4 mesh. No band bends sharply enough near an edge to need a finer spacing there. The mesh has 76 distinct k-points. 52 valence and 1 conduction levels come within 1.2 eV of the edges, and BoltzTraP2 fitted each by a Fourier series that reaches 105 Å in real space. The density, the levels and the fit took 1939 s on 60 CPUs (AMD EPYC).

These are the levels in eV that VASP returned at those k-points, beginning with the nearest to either edge. V1 is the highest valence level and C1 the lowest conduction level.

| k | V3 | V2 | V1 | C1 |
| --- | --- | --- | --- | --- |
| (0.5, 0, 0) | 0.4629 | 0.5417 | 0.5724 | 1.3829 |
| (0, 0.5, 0) | 0.4428 | 0.5489 | 0.6020 | 1.3914 |
| (0.5, 0, 0.25) | 0.4622 | 0.5417 | 0.5730 | 1.3839 |
| (0.5, 0, 0.5) | 0.4614 | 0.5417 | 0.5737 | 1.3849 |
| (0, 0, 0.5) | 0.4303 | 0.5522 | 0.6000 | 1.4017 |
| (0, 0.333, −0.25) | 0.4365 | 0.5514 | 0.5999 | 1.3937 |
| (0.167, −0.167, 0.25) | 0.4331 | 0.5483 | 0.5999 | 1.3924 |
| (0, 0.5, 0.25) | 0.4458 | 0.5465 | 0.5998 | 1.3909 |
| (0, 0.333, 0) | 0.4369 | 0.5503 | 0.5995 | 1.3933 |
| (0.167, 0, 0.25) | 0.4239 | 0.5489 | 0.5992 | 1.3983 |
| (0.167, −0.333, 0) | 0.4410 | 0.5447 | 0.5991 | 1.3919 |
| (0.167, 0, 0.5) | 0.4249 | 0.5495 | 0.5990 | 1.3979 |
| (0, 0.167, −0.25) | 0.4256 | 0.5527 | 0.5988 | 1.3987 |
| (0.333, −0.167, −0.25) | 0.4459 | 0.5435 | 0.5837 | 1.3863 |
| (0, 0.167, 0.5) | 0.4309 | 0.5530 | 0.5982 | 1.3987 |
| (0.167, −0.167, 0) | 0.4327 | 0.5458 | 0.5981 | 1.3920 |
| (0.167, −0.333, 0.25) | 0.4433 | 0.5454 | 0.5978 | 1.3910 |
| (0.333, −0.167, 0.5) | 0.4456 | 0.5426 | 0.5842 | 1.3872 |
| (0, 0, 0.25) | 0.4354 | 0.5515 | 0.5975 | 1.4011 |
| (0.167, 0.167, 0.5) | 0.4283 | 0.5510 | 0.5975 | 1.4031 |
| (0.333, −0.167, 0) | 0.4459 | 0.5428 | 0.5857 | 1.3876 |
| (0, 0.5, 0.5) | 0.4488 | 0.5439 | 0.5973 | 1.3904 |
| (0.333, 0, −0.25) | 0.4369 | 0.5434 | 0.5850 | 1.3877 |
| (0.333, 0, 0) | 0.4387 | 0.5431 | 0.5853 | 1.3879 |
| (0, 0.333, 0.5) | 0.4419 | 0.5487 | 0.5970 | 1.3930 |
| (0.167, −0.167, 0.5) | 0.4341 | 0.5480 | 0.5969 | 1.3909 |
| (0, 0.333, 0.25) | 0.4425 | 0.5475 | 0.5965 | 1.3927 |
| (0.333, −0.167, 0.25) | 0.4445 | 0.5420 | 0.5862 | 1.3885 |
| (0.167, 0.5, −0.25) | 0.4417 | 0.5479 | 0.5960 | 1.3960 |
| (0, 0.167, 0) | 0.4314 | 0.5514 | 0.5959 | 1.3979 |
| (0.167, −0.333, −0.25) | 0.4426 | 0.5431 | 0.5959 | 1.3908 |
| (0.167, 0.5, 0) | 0.4399 | 0.5476 | 0.5958 | 1.3958 |
| (0.5, 0.167, 0.25) | 0.4646 | 0.5452 | 0.5752 | 1.3893 |
| (0.333, 0, 0.5) | 0.4366 | 0.5446 | 0.5879 | 1.3894 |
| (0.5, 0.167, 0) | 0.4631 | 0.5424 | 0.5740 | 1.3895 |
| (0.333, 0, 0.25) | 0.4382 | 0.5444 | 0.5882 | 1.3896 |
| (0, 0.167, 0.25) | 0.4362 | 0.5517 | 0.5953 | 1.3979 |
| (0.167, 0, 0) | 0.4256 | 0.5473 | 0.5951 | 1.3968 |
| (0.167, −0.333, 0.5) | 0.4449 | 0.5439 | 0.5945 | 1.3899 |
| (0.167, −0.167, −0.25) | 0.4338 | 0.5454 | 0.5950 | 1.3905 |
| (0, 0, 0) | 0.4407 | 0.5507 | 0.5948 | 1.4006 |
| (0.167, 0, −0.25) | 0.4270 | 0.5479 | 0.5948 | 1.3964 |
| (0.167, 0.167, 0.25) | 0.4298 | 0.5525 | 0.5944 | 1.4020 |
| (0.167, 0.333, −0.25) | 0.4353 | 0.5502 | 0.5943 | 1.4013 |
| (0.167, 0.333, 0.5) | 0.4388 | 0.5534 | 0.5940 | 1.4009 |
| (0.5, 0.167, 0.5) | 0.4612 | 0.5438 | 0.5758 | 1.3910 |
| (0.167, 0.167, −0.25) | 0.4308 | 0.5484 | 0.5939 | 1.4019 |
| (0.5, 0.167, −0.25) | 0.4596 | 0.5410 | 0.5746 | 1.3912 |
| (0.167, 0.5, 0.5) | 0.4466 | 0.5483 | 0.5930 | 1.3947 |
| (0.167, 0.5, 0.25) | 0.4452 | 0.5480 | 0.5928 | 1.3945 |
| (0.333, −0.333, 0.5) | 0.4547 | 0.5458 | 0.5834 | 1.3942 |
| (0.167, 0.167, 0) | 0.4322 | 0.5499 | 0.5907 | 1.4008 |
| (0.167, 0.333, 0) | 0.4371 | 0.5503 | 0.5906 | 1.3999 |
| (0.333, −0.333, −0.25) | 0.4545 | 0.5463 | 0.5857 | 1.3945 |
| (0.167, 0.333, 0.25) | 0.4408 | 0.5535 | 0.5903 | 1.3995 |
| (0.333, 0.167, 0.5) | 0.4330 | 0.5469 | 0.5895 | 1.3991 |
| (0.333, −0.333, 0.25) | 0.4526 | 0.5422 | 0.5842 | 1.3958 |
| (0.333, −0.333, 0) | 0.4525 | 0.5427 | 0.5865 | 1.3961 |
| (0.333, 0.333, 0.5) | 0.4425 | 0.5507 | 0.5882 | 1.4045 |
| (0.333, 0.167, 0) | 0.4391 | 0.5445 | 0.5841 | 1.3968 |
| (0.333, 0.5, −0.25) | 0.4559 | 0.5475 | 0.5880 | 1.4034 |
| (0.333, 0.167, 0.25) | 0.4361 | 0.5477 | 0.5874 | 1.3976 |
| (0.333, 0.333, −0.25) | 0.4475 | 0.5444 | 0.5872 | 1.4057 |
| (0.333, 0.167, −0.25) | 0.4359 | 0.5436 | 0.5862 | 1.3982 |
| (0.333, 0.5, 0.5) | 0.4540 | 0.5519 | 0.5857 | 1.4019 |
| (0.333, 0.5, 0) | 0.4550 | 0.5432 | 0.5853 | 1.4042 |
| (0.5, 0.333, 0.25) | 0.4647 | 0.5481 | 0.5790 | 1.4002 |
| (0.333, 0.333, 0.25) | 0.4440 | 0.5508 | 0.5844 | 1.4034 |
| (0.5, 0.333, 0.5) | 0.4612 | 0.5487 | 0.5795 | 1.4009 |
| (0.333, 0.333, 0) | 0.4489 | 0.5445 | 0.5833 | 1.4046 |
| (0.333, 0.5, 0.25) | 0.4532 | 0.5478 | 0.5830 | 1.4026 |
| (0.5, 0.333, 0) | 0.4639 | 0.5421 | 0.5783 | 1.4022 |
| (0.5, 0.333, −0.25) | 0.4601 | 0.5428 | 0.5788 | 1.4029 |
| (0.5, 0.5, 0.5) | 0.4612 | 0.5511 | 0.5812 | 1.4049 |
| (0.5, 0.5, 0.25) | 0.4650 | 0.5463 | 0.5809 | 1.4066 |
| (0.5, 0.5, 0) | 0.4695 | 0.5411 | 0.5806 | 1.4082 |

BoltzTraP2 returned 0.6020 eV for the valence band's top and 1.3829 eV for the conduction band's bottom. Their difference is a gap of 0.781 eV, against 0.785 eV in the run that relaxed the cell, which had rVV10 and other settings. The gap is left as it is, with no hybrid's correction.

A series can swing between its points, so 40 further k-points beside the edges were calculated and kept out of the fit:

| k | V1 calculated | V1 fitted | C1 calculated | C1 fitted |
| --- | --- | --- | --- | --- |
| (0.005, −0.012, 0.489) | 0.6000 | 0.6000 | 1.4017 | 1.4017 |
| (−0.026, −0.009, −0.472) | 0.6001 | 0.6000 | 1.4017 | 1.4017 |
| (−0.016, 0.032, 0.429) | 0.5994 | 0.5994 | 1.4013 | 1.4012 |
| (−0.068, 0.059, −0.443) | 0.6002 | 0.6002 | 1.3996 | 1.3996 |
| (0.005, 0.322, −0.011) | 0.5991 | 0.5991 | 1.3938 | 1.3938 |
| (−0.026, 0.325, 0.028) | 0.5998 | 0.5999 | 1.3927 | 1.3927 |
| (−0.016, 0.365, −0.071) | 0.6011 | 0.6011 | 1.3924 | 1.3924 |
| (−0.068, 0.392, 0.057) | 0.6012 | 0.6012 | 1.3915 | 1.3915 |
| (0.005, 0.322, −0.261) | 0.5996 | 0.5996 | 1.3942 | 1.3942 |
| (−0.026, 0.325, −0.222) | 0.6006 | 0.6006 | 1.3930 | 1.3930 |
| (−0.016, 0.365, −0.321) | 0.5995 | 0.5995 | 1.3921 | 1.3922 |
| (−0.068, 0.392, −0.193) | 0.6009 | 0.6009 | 1.3911 | 1.3912 |
| (0.005, 0.488, −0.011) | 0.6020 | 0.6020 | 1.3914 | 1.3914 |
| (−0.026, 0.491, 0.028) | 0.6019 | 0.6019 | 1.3915 | 1.3915 |
| (−0.016, −0.468, −0.071) | 0.6013 | 0.6013 | 1.3915 | 1.3915 |
| (−0.068, −0.441, 0.057) | 0.5998 | 0.5997 | 1.3934 | 1.3934 |
| (0.005, 0.488, 0.239) | 0.5997 | 0.5997 | 1.3909 | 1.3909 |
| (−0.026, 0.491, 0.278) | 0.5993 | 0.5994 | 1.3910 | 1.3910 |
| (−0.016, −0.468, 0.179) | 0.6009 | 0.6009 | 1.3916 | 1.3916 |
| (−0.068, −0.441, 0.307) | 0.5984 | 0.5984 | 1.3934 | 1.3934 |
| (0.338, −0.178, 0.489) | 0.5836 | 0.5836 | 1.3876 | 1.3876 |
| (0.307, −0.175, −0.472) | 0.5865 | 0.5865 | 1.3872 | 1.3872 |
| (0.317, −0.135, 0.429) | 0.5873 | 0.5872 | 1.3874 | 1.3874 |
| (0.265, −0.108, −0.443) | 0.5914 | 0.5915 | 1.3882 | 1.3882 |
| (0.338, −0.178, −0.261) | 0.5832 | 0.5832 | 1.3866 | 1.3866 |
| (0.307, −0.175, −0.222) | 0.5863 | 0.5863 | 1.3868 | 1.3868 |
| (0.317, −0.135, −0.321) | 0.5853 | 0.5853 | 1.3859 | 1.3860 |
| (0.265, −0.108, −0.193) | 0.5902 | 0.5902 | 1.3877 | 1.3877 |
| (−0.495, −0.012, −0.011) | 0.5724 | 0.5724 | 1.3830 | 1.3830 |
| (0.474, −0.009, 0.028) | 0.5729 | 0.5729 | 1.3831 | 1.3831 |
| (0.484, 0.032, −0.071) | 0.5726 | 0.5726 | 1.3835 | 1.3835 |
| (0.432, 0.059, 0.057) | 0.5761 | 0.5760 | 1.3857 | 1.3857 |
| (−0.495, −0.012, 0.239) | 0.5729 | 0.5729 | 1.3839 | 1.3839 |
| (0.474, −0.009, 0.278) | 0.5738 | 0.5738 | 1.3844 | 1.3844 |
| (0.484, 0.032, 0.179) | 0.5733 | 0.5733 | 1.3839 | 1.3839 |
| (0.432, 0.059, 0.307) | 0.5781 | 0.5779 | 1.3872 | 1.3872 |
| (−0.495, −0.012, 0.489) | 0.5737 | 0.5737 | 1.3850 | 1.3850 |
| (0.474, −0.009, −0.472) | 0.5741 | 0.5741 | 1.3849 | 1.3849 |
| (0.484, 0.032, 0.429) | 0.5742 | 0.5742 | 1.3853 | 1.3853 |
| (0.432, 0.059, −0.443) | 0.5780 | 0.5777 | 1.3877 | 1.3877 |

Over all the bands, weighted by how near each level is to its edge, the root mean square miss is 0.7 meV. The series doesn't overshoot the calculated edges.

### Valleys and band edges

A valley is a minimum of a band's distance from the gap. Minima with a barrier of under 15 meV between them count as one valley, which is placed at a point of symmetry if it holds one, and its depth is that of its lowest point. These lie within 0.3 eV of their edge. Copies are those that symmetry makes, less any that are joined in that way, and more copies or bands hold more carriers at the same energy. Each band here holds one electron to a cell, since the two spins are counted apart.

| Carriers | k | Depth (eV) | Copies | Bands |
| --- | --- | --- | --- | --- |
| holes | (0, 0.5, 0) | 0.000 | 1 | 1 |
| holes | (0, 0, 0.5) | 0.048 | 1 | 1 |
| holes | (0.5, 0.5, 0) | 0.132 | 1 | 2 |
| holes | (0, 0, 0) | 0.187 | 1 | 1 |
| holes | (0, 0, 0.5) | 0.195 | 1 | 1 |
| holes | (0, 0, 0.5) | 0.264 | 1 | 2 |
| holes | (0, 0, 0) | 0.300 | 1 | 1 |
| electrons | (0.5, 0, 0) | 0.000 | 1 | 1 |

The highest valence band is 0.03 eV wide among the calculated points, and the lowest conduction band 0.03 eV.

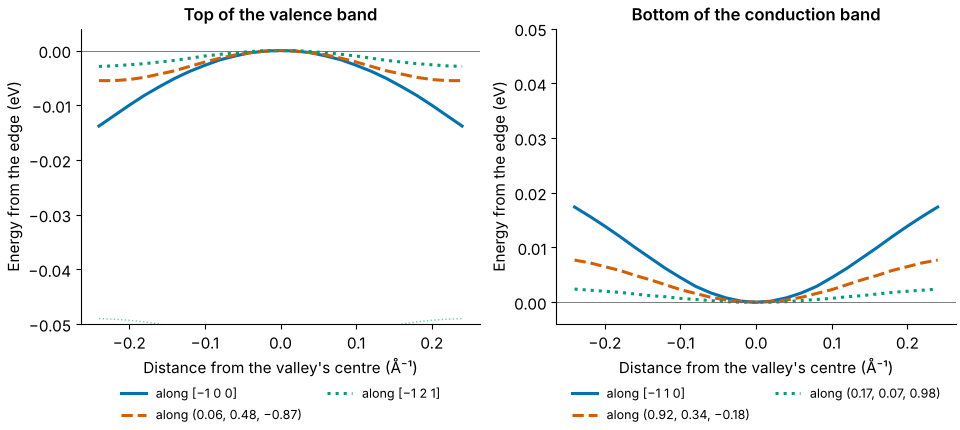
The interpolated bands of Hg3Bi5Cl28 (F1) near each edge, in r²SCAN, along the three principal axes of that side's conductivity. Thick lines are the band at the edge, and thin ones any of the next three that come into view. The two panels have their own scales.

The band at the holes' edge, in eV from that edge, through k = (0, 0.5, 0):

| Distance (Å⁻¹) | Along [−1 0 0] | Along (0.06, 0.48, −0.87) | Along [−1 2 1] |
| --- | --- | --- | --- |
| −0.24 | −0.0138 | −0.0055 | −0.0029 |
| −0.22 | −0.0119 | −0.0055 | −0.0028 |
| −0.20 | −0.0100 | −0.0053 | −0.0026 |
| −0.18 | −0.0082 | −0.0049 | −0.0024 |
| −0.16 | −0.0066 | −0.0043 | −0.0021 |
| −0.14 | −0.0051 | −0.0037 | −0.0018 |
| −0.12 | −0.0038 | −0.0029 | −0.0014 |
| −0.10 | −0.0027 | −0.0021 | −0.0010 |
| −0.08 | −0.0017 | −0.0014 | −0.0007 |
| −0.06 | −0.0010 | −0.0008 | −0.0004 |
| −0.04 | −0.0004 | −0.0004 | −0.0002 |
| −0.02 | −0.0001 | −0.0001 | 0.0000 |
| 0.00 | 0.0000 | 0.0000 | 0.0000 |
| 0.02 | −0.0001 | −0.0001 | 0.0000 |
| 0.04 | −0.0004 | −0.0004 | −0.0002 |
| 0.06 | −0.0010 | −0.0008 | −0.0004 |
| 0.08 | −0.0017 | −0.0014 | −0.0007 |
| 0.10 | −0.0027 | −0.0021 | −0.0010 |
| 0.12 | −0.0038 | −0.0029 | −0.0014 |
| 0.14 | −0.0051 | −0.0037 | −0.0018 |
| 0.16 | −0.0066 | −0.0043 | −0.0021 |
| 0.18 | −0.0082 | −0.0049 | −0.0024 |
| 0.20 | −0.0100 | −0.0053 | −0.0026 |
| 0.22 | −0.0119 | −0.0055 | −0.0028 |
| 0.24 | −0.0138 | −0.0055 | −0.0029 |

Its rise is its mean move away from the gap at ±0.04 Å⁻¹, and a parabola has m/mₑ = 3.81 eV Å² × k² over that rise. These masses are the fitted series' at this one point, and the next section's average over all the warm carriers. A rise that is smaller than the fit's miss of 0.7 meV gives only a rough one.

| Along | Rise (meV) | Mass (mₑ) |
| --- | --- | --- |
| [−1 0 0] | 0.40 | 15 |
| (0.06, 0.48, −0.87) | 0.40 | 15 |
| [−1 2 1] | 0.20 | flat |

The band at the electrons' edge, in eV from that edge, through k = (0.5, 0, 0):

| Distance (Å⁻¹) | Along [−1 1 0] | Along (0.92, 0.34, −0.18) | Along (0.17, 0.07, 0.98) |
| --- | --- | --- | --- |
| −0.24 | 0.0174 | 0.0077 | 0.0024 |
| −0.22 | 0.0157 | 0.0072 | 0.0022 |
| −0.20 | 0.0139 | 0.0065 | 0.0020 |
| −0.18 | 0.0120 | 0.0058 | 0.0018 |
| −0.16 | 0.0100 | 0.0049 | 0.0015 |
| −0.14 | 0.0081 | 0.0041 | 0.0012 |
| −0.12 | 0.0062 | 0.0032 | 0.0010 |
| −0.10 | 0.0045 | 0.0023 | 0.0007 |
| −0.08 | 0.0029 | 0.0016 | 0.0005 |
| −0.06 | 0.0017 | 0.0009 | 0.0003 |
| −0.04 | 0.0008 | 0.0004 | 0.0001 |
| −0.02 | 0.0002 | 0.0001 | 0.0000 |
| 0.00 | 0.0000 | 0.0000 | 0.0000 |
| 0.02 | 0.0002 | 0.0001 | 0.0000 |
| 0.04 | 0.0008 | 0.0004 | 0.0001 |
| 0.06 | 0.0017 | 0.0009 | 0.0003 |
| 0.08 | 0.0029 | 0.0016 | 0.0005 |
| 0.10 | 0.0045 | 0.0023 | 0.0007 |
| 0.12 | 0.0062 | 0.0032 | 0.0010 |
| 0.14 | 0.0081 | 0.0041 | 0.0012 |
| 0.16 | 0.0100 | 0.0049 | 0.0015 |
| 0.18 | 0.0120 | 0.0058 | 0.0018 |
| 0.20 | 0.0139 | 0.0065 | 0.0020 |
| 0.22 | 0.0157 | 0.0072 | 0.0022 |
| 0.24 | 0.0174 | 0.0077 | 0.0024 |

Its rises and masses are found in the same way. A rise that is smaller than the fit's miss gives only a rough mass.

| Along | Rise (meV) | Mass (mₑ) |
| --- | --- | --- |
| [−1 1 0] | 0.80 | 7.6 |
| (0.92, 0.34, −0.18) | 0.40 | 15 |
| (0.17, 0.07, 0.98) | 0.10 | flat |

### Effective masses

The mass that counts for conduction averages over every valley and band that the carriers occupy. With one time τ between collisions, σ = ne²τ/m, so the calculated σ/τ and n give the tensor 1/m without any knowledge of τ.

For holes at 300 K, BoltzTraP2 returned these densities and conductivities, with σ/τ in 10¹⁶ S/(m s):

| Fermi level into the band (eV) | Holes per cm³ | xx | xy | xz | yy | yz | zz |
| --- | --- | --- | --- | --- | --- | --- | --- |
| −0.290 | 1.04×10¹⁶ | 0.0005 | 0.0000 | 0.0000 | 0.0001 | 0.0000 | 0.0001 |
| −0.270 | 2.25×10¹⁶ | 0.0011 | −0.0001 | 0.0000 | 0.0001 | −0.0001 | 0.0002 |
| −0.250 | 4.87×10¹⁶ | 0.0024 | −0.0001 | 0.0001 | 0.0002 | −0.0001 | 0.0004 |
| −0.230 | 1.05×10¹⁷ | 0.0051 | −0.0003 | 0.0001 | 0.0005 | −0.0003 | 0.0008 |
| −0.210 | 2.29×10¹⁷ | 0.0111 | −0.0006 | 0.0003 | 0.0012 | −0.0006 | 0.0018 |
| −0.190 | 4.96×10¹⁷ | 0.0241 | −0.0013 | 0.0007 | 0.0025 | −0.0012 | 0.0039 |
| −0.170 | 1.07×10¹⁸ | 0.0522 | −0.0028 | 0.0014 | 0.0055 | −0.0026 | 0.0085 |
| −0.150 | 2.32×10¹⁸ | 0.1130 | −0.0061 | 0.0031 | 0.0119 | −0.0056 | 0.0185 |
| −0.130 | 5.03×10¹⁸ | 0.2440 | −0.0132 | 0.0067 | 0.0258 | −0.0121 | 0.0399 |
| −0.110 | 1.09×10¹⁹ | 0.5244 | −0.0284 | 0.0143 | 0.0554 | −0.0260 | 0.0856 |
| −0.090 | 2.33×10¹⁹ | 1.1159 | −0.0604 | 0.0301 | 0.1182 | −0.0551 | 0.1818 |
| −0.070 | 4.95×10¹⁹ | 2.3256 | −0.1254 | 0.0619 | 0.2476 | −0.1139 | 0.3776 |

Between those rows, the 1.0×10¹⁷ holes per cm³ of a net doping of 10¹⁷ have this σ/τ, in the same unit:

```
    0.004869    -0.000264     0.000133
   -0.000264     0.000514    -0.000242
    0.000133    -0.000242     0.000796
```

Dividing by ne²/mₑ = 0.2818, also in that unit, gives 1/m in 1/mₑ:

```
    0.01728    -0.00094     0.00047
   -0.00094     0.00182    -0.00086
    0.00047    -0.00086     0.00282
```

Its principal masses are over 30 along [1 0 0], over 30 along (−0.06, −0.48, 0.87) and over 30 along [−1 2 1]. The conductivity mass of grains side by side is their harmonic mean, 137 mₑ, which says only that the band is flat and its carriers are localised. The Fermi level lies 0.231 eV from the edge, inside the gap, where one parabolic band of free electrons would hold 3.25×10¹⁵ per cm³. The density-of-states mass is therefore (1.00×10¹⁷/3.25×10¹⁵)^(2/3) = 9.81 mₑ.

With four different tenths of the k-points left out of the fit, though never the two at the edges, the conductivity mass is 137.2, 137.7, 137.2 and 137.7. Its largest change, 0.89 mₑ, is taken as the error from the sampling.

For electrons at 300 K, BoltzTraP2 returned these densities and conductivities, with σ/τ in 10¹⁶ S/(m s):

| Fermi level into the band (eV) | Electrons per cm³ | xx | xy | xz | yy | yz | zz |
| --- | --- | --- | --- | --- | --- | --- | --- |
| −0.281 | 1.18×10¹⁶ | 0.0001 | −0.0001 | 0.0000 | 0.0004 | 0.0000 | 0.0000 |
| −0.261 | 2.56×10¹⁶ | 0.0002 | −0.0003 | 0.0000 | 0.0010 | 0.0000 | 0.0000 |
| −0.241 | 5.56×10¹⁶ | 0.0005 | −0.0007 | 0.0000 | 0.0021 | 0.0000 | 0.0001 |
| −0.221 | 1.20×10¹⁷ | 0.0011 | −0.0014 | −0.0001 | 0.0045 | −0.0001 | 0.0002 |
| −0.201 | 2.61×10¹⁷ | 0.0025 | −0.0031 | −0.0001 | 0.0097 | −0.0001 | 0.0004 |
| −0.181 | 5.66×10¹⁷ | 0.0054 | −0.0068 | −0.0003 | 0.0210 | −0.0003 | 0.0009 |
| −0.161 | 1.23×10¹⁸ | 0.0117 | −0.0147 | −0.0006 | 0.0454 | −0.0007 | 0.0020 |
| −0.141 | 2.65×10¹⁸ | 0.0252 | −0.0317 | −0.0013 | 0.0980 | −0.0014 | 0.0042 |
| −0.121 | 5.73×10¹⁸ | 0.0543 | −0.0684 | −0.0029 | 0.2112 | −0.0030 | 0.0091 |
| −0.101 | 1.23×10¹⁹ | 0.1161 | −0.1462 | −0.0061 | 0.4514 | −0.0065 | 0.0195 |
| −0.081 | 2.63×10¹⁹ | 0.2442 | −0.3080 | −0.0128 | 0.9499 | −0.0137 | 0.0411 |
| −0.061 | 5.53×10¹⁹ | 0.4969 | −0.6281 | −0.0261 | 1.9338 | −0.0279 | 0.0838 |

Between those rows, the 1.0×10¹⁷ electrons per cm³ of a net doping of 10¹⁷ have this σ/τ, in the same unit:

```
    0.000953    -0.001200    -0.000050
   -0.001200     0.003707    -0.000053
   -0.000050    -0.000053     0.000160
```

Dividing by ne²/mₑ = 0.2818, also in that unit, gives 1/m in 1/mₑ:

```
    0.00338    -0.00426    -0.00018
   -0.00426     0.01315    -0.00019
   -0.00018    -0.00019     0.00057
```

Its principal masses are over 30 along [−1 1 0], over 30 along (0.92, 0.34, −0.18) and over 30 along (0.17, 0.07, 0.98). The conductivity mass of grains side by side is their harmonic mean, 175 mₑ, which says only that the band is flat and its carriers are localised. The Fermi level lies 0.226 eV from the edge, inside the gap, where one parabolic band of free electrons would hold 4.05×10¹⁵ per cm³. The density-of-states mass is therefore (1.00×10¹⁷/4.05×10¹⁵)^(2/3) = 8.48 mₑ.

With four different tenths of the k-points left out of the fit, though never the two at the edges, the conductivity mass is 175.7, 175.6, 175.7 and 175.8. Its largest change, 0.47 mₑ, is taken as the error from the sampling. BoltzTraP2's four fits and sums, for both carriers, took 30 s on 4 CPUs (AMD EPYC).

Hotter carriers reach further from the edge, where a band is no longer a parabola and other valleys begin:

| Carriers | T (K) | Lightest | Middle | Heaviest | Conductivity mass | Density-of-states mass |
| --- | --- | --- | --- | --- | --- | --- |
| holes | 300 | over 30 | over 30 | over 30 | over 30 | 9.81 |
| holes | 600 | over 30 | over 30 | over 30 | over 30 | 6.82 |
| holes | 900 | over 30 | over 30 | over 30 | over 30 | 5.73 |
| electrons | 300 | over 30 | over 30 | over 30 | over 30 | 8.48 |
| electrons | 600 | over 30 | over 30 | over 30 | over 30 | 4.96 |
| electrons | 900 | over 30 | over 30 | over 30 | over 30 | 3.48 |

### The undoped crystal

A band holds carriers as N = 2(m kT/2πħ²)^(3/2) levels at its edge would, with m the density-of-states mass above. Heat then excites nᵢ = √(N_c N_v) exp(−E_g/2kT) of each kind. The gap is 0.781 eV, as these bands have it, with no hybrid's correction, which may make nᵢ too high, and is kept at its value for atoms at rest.

| T (K) | N_c (per cm³) | N_v (per cm³) | E_g/2kT | nᵢ (per cm³) | Fermi level above the valence top (eV) |
| --- | --- | --- | --- | --- | --- |
| 300 | 6.19×10²⁰ | 7.71×10²⁰ | 15.10 | 1.91×10¹⁴ | 0.393 |
| 600 | 7.83×10²⁰ | 1.26×10²¹ | 7.55 | 5.22×10¹⁷ | 0.403 |
| 900 | 8.46×10²⁰ | 1.79×10²¹ | 5.03 | 8.00×10¹⁸ | 0.419 |

### Limits

A mass's error bar is its largest change when a tenth of the k-points is left out of the fit. That covers the sampling alone, and not the functional or the model. Any open shell's filling is the one in which the run settled, and wasn't compared with others. No Boltzmann mobility is given. Moments that heat has disordered would scatter the carriers and change their bands, which this calculation leaves out. Whether the crystal can be doped is a question for its defects.
